# Simulated properties of HgXe2F6, polymorph S3

The nominal charges in HgXe2F6 are Hg +2, Xe +2 and F -1. A structure search gave the polymorphs and their orderings their names. “The learned potential” is the interatomic potential of that search. Our DFT code, like VASP, is a plane-wave DFT code. These logs supplement a report on the compound, whose other calculations supply the inputs that aren't derived here.

S3, an ordered state, as relaxed in r²SCAN+rVV10 with no U, in fractional coordinates:
P1; a 4.036, b 4.077, c 58.847, α 90.7, β 90.9, γ 90.0
Hg 0.761 0.066 0.127
Hg 0.242 0.558 0.082
Hg 0.270 0.581 0.264
Hg 0.783 0.085 0.219
Hg 0.269 0.575 0.173
Hg 0.805 0.129 0.309
Xe 0.387 0.476 0.605
Xe 0.870 0.965 0.545
Xe 0.952 0.048 0.027
Xe 0.912 0.008 0.786
Xe 0.400 0.498 0.726
Xe 0.896 0.986 0.665
Xe 0.440 0.538 0.967
Xe 0.934 0.028 0.907
Xe 0.427 0.518 0.846
Xe 0.354 0.453 0.485
Xe 0.840 0.941 0.424
Xe 0.323 0.431 0.364
F 0.395 0.481 0.639
F 0.896 0.979 0.631
F 0.882 0.972 0.579
F 0.380 0.470 0.571
F 0.362 0.461 0.519
F 0.859 0.958 0.510
F 0.926 0.013 0.820
F 0.422 0.511 0.812
F 0.402 0.504 0.760
F 0.899 0.002 0.752
F 0.896 0.994 0.700
F 0.399 0.491 0.691
F 0.444 0.544 0.001
F 0.940 0.042 0.993
F 0.936 0.034 0.941
F 0.436 0.532 0.932
F 0.932 0.022 0.872
F 0.431 0.525 0.881
F 0.191 0.071 0.151
F 0.695 0.570 0.150
F 0.829 0.562 0.104
F 0.322 0.062 0.105
F 0.975 0.054 0.062
F 0.524 0.552 0.054
F 0.802 0.558 0.288
F 0.301 0.069 0.286
F 0.235 0.094 0.241
F 0.741 0.593 0.242
F 0.841 0.580 0.196
F 0.344 0.079 0.196
F 0.849 0.947 0.459
F 0.346 0.445 0.450
F 0.333 0.437 0.398
F 0.832 0.936 0.390
F 0.815 0.869 0.339
F 0.312 0.414 0.329
Hg has 2 to 8 F at 2.03–2.58 Å (uncounted ones from 2.46); Xe has 2 F at 2.01–2.05 Å.
By those neighbours, the Hg polyhedra share corners and edges with one another and form sheets; no two Xe share an anion. All the bonds between cations and anions together form isolated groups and sheets.

A calculation below may use another cell or other axes, or relax the structure again.

## Charges and bonding of HgXe2F6 in polymorph S3

It is one ordered structure, in space group P1.

Bader's analysis divides space at the surfaces across which the electron density has no gradient, so that each nucleus has a basin. The basins were found in the density of all electrons, rebuilt from the projector-augmented waves, with the weights of Yu and Trinkle in critic2. The smooth valence density was then added up in them, since a grid can't resolve the cusps at the nuclei.

The cell has 54 atoms, and these vectors in Å, which fix the axes x, y and z and all fractional coordinates: a₁ = (4.0361, 0.0002, -0.0066); a₂ = (-0.0025, 4.0768, -0.0013); a₃ = (-0.8412, -0.6863, 58.8375). The density is that of r²SCAN+rVV10 in VASP at 600 eV, on a 4×4×1 mesh of k-points, and is tabulated on a grid of 60×60×864 points.

```
       N       E                     dE             d eps       ncg     rms          rms(c)
DAV:   1    -0.725888733452E+03   -0.72589E+03   -0.96681E+00  7404   0.141E+01    0.376E+00
DAV:   2    -0.725683667705E+03    0.20507E+00   -0.10676E+00  8344   0.666E+00    0.198E+00
DAV:   3    -0.725679546303E+03    0.41214E-02   -0.22905E-01  8356   0.197E+00    0.126E+00
DAV:   4    -0.725679640331E+03   -0.94028E-04   -0.51285E-02  8456   0.143E+00    0.589E-01
DAV:   5    -0.725678297503E+03    0.13428E-02   -0.36288E-03  8204   0.323E-01    0.247E-01
DAV:   6    -0.725678033158E+03    0.26434E-03   -0.28146E-03  8384   0.277E-01    0.880E-02
DAV:   7    -0.725678206770E+03   -0.17361E-03   -0.25507E-04  7720   0.666E-02    0.373E-02
DAV:   8    -0.725678228057E+03   -0.21287E-04   -0.32879E-05  4088   0.325E-02    0.188E-02
DAV:   9    -0.725678245934E+03   -0.17877E-04   -0.10436E-05  3664   0.232E-02    0.728E-03
DAV:  10    -0.725678244741E+03    0.11932E-05   -0.77211E-06  3576   0.132E-02
   1 F= -.72567824E+03 E0= -.72567824E+03  d E =-.411911E-64
```

This is critic2's table, with the atoms in order of atomic number. Volumes are in bohr³, each of 0.14818 Å³. The last column has the valence electrons in each basin, and the columns cp, ncp and mult, which label the sites, aren't used. Nor are Pop and Lap, the sums of the whole density and its Laplacian, which the cusps spoil.

```
* Integrated atomic properties
# Integrable properties 1 to 4
# Id   cp   ncp   Name  Z   mult     Volume            Pop             Lap          electrons
  1    1    1      F    9   --   9.88648497E+01  9.57829840E+00 -2.61175446E-01  7.61853252E+00
  2    2    2      F    9   --   9.88196948E+01  9.60110088E+00 -1.66788213E+00  7.61755094E+00
  3    3    3      F    9   --   9.88620389E+01  9.59322054E+00 -5.56251661E-02  7.61836159E+00
  4    4    4      F    9   --   9.88310021E+01  9.66674968E+00 -1.22812692E+00  7.61767731E+00
  5    5    5      F    9   --   9.88313830E+01  9.58924590E+00  2.06553618E-01  7.61807704E+00
  6    6    6      F    9   --   9.87855851E+01  9.56270682E+00 -8.30221021E-01  7.61747726E+00
  7    7    7      F    9   --   9.88790249E+01  9.56374866E+00 -1.34176908E+00  7.61855640E+00
  8    8    8      F    9   --   9.88163817E+01  9.54312219E+00 -7.37484475E-01  7.61775855E+00
  9    9    9      F    9   --   9.88703101E+01  9.59103682E+00 -5.96659536E+00  7.61841571E+00
  10   10   10     F    9   --   9.88505293E+01  9.62771772E+00 -1.09569222E+00  7.61788586E+00
  11   11   11     F    9   --   9.88594277E+01  9.54836879E+00 -7.88865456E-01  7.61827874E+00
  12   12   12     F    9   --   9.88155878E+01  9.57946409E+00 -7.86411365E+00  7.61777307E+00
  13   13   13     F    9   --   9.90633565E+01  9.57428065E+00 -8.88385372E-01  7.61414128E+00
  14   14   14     F    9   --   9.88229169E+01  9.56055629E+00  1.00829905E-01  7.60866410E+00
  15   15   15     F    9   --   9.89241336E+01  9.79021778E+00 -1.22896204E+00  7.61888829E+00
  16   16   16     F    9   --   9.88393655E+01  9.63488694E+00 -1.62900968E-01  7.61894151E+00
  17   17   17     F    9   --   9.88406101E+01  9.58184053E+00 -3.02378895E-01  7.61755379E+00
  18   18   18     F    9   --   9.88435490E+01  9.59117455E+00 -1.62554753E+00  7.61815978E+00
  19   19   19     F    9   --   8.82893356E+01  9.65733704E+00  2.68919043E-02  7.67855896E+00
  20   20   20     F    9   --   8.91859035E+01  9.65192946E+00 -4.07470756E-02  7.68266784E+00
  21   21   21     F    9   --   8.82848245E+01  9.61375337E+00 -1.22311403E-01  7.67259066E+00
  22   22   22     F    9   --   8.86656865E+01  9.67116809E+00 -2.11492501E-01  7.68152492E+00
  23   23   23     F    9   --   9.10092938E+01  9.54035048E+00 -1.39761289E-02  7.61582351E+00
  24   24   24     F    9   --   1.02202227E+02  9.62024049E+00  1.36190339E-01  7.65938258E+00
  25   25   25     F    9   --   8.63388319E+01  9.66770894E+00 -8.04401180E-01  7.67067960E+00
  26   26   26     F    9   --   8.86868025E+01  9.82077693E+00 -7.97998647E-01  7.69304549E+00
  27   27   27     F    9   --   8.71230575E+01  9.70485989E+00  6.06542334E-01  7.67782300E+00
  28   28   28     F    9   --   8.91333274E+01  9.59527915E+00  7.24411924E-02  7.68989950E+00
  29   29   29     F    9   --   8.88605065E+01  9.61405087E+00  6.56582960E-02  7.68171723E+00
  30   30   30     F    9   --   8.84332009E+01  9.66742318E+00  1.07909897E+00  7.68101176E+00
  31   31   31     F    9   --   9.88408820E+01  9.70525491E+00  1.67536994E-01  7.61959385E+00
  32   32   32     F    9   --   9.89082619E+01  9.64501670E+00 -2.98820669E-01  7.61846915E+00
  33   33   33     F    9   --   9.88578540E+01  9.66687644E+00 -8.19236976E-01  7.60748408E+00
  34   34   34     F    9   --   9.86834256E+01  9.86397489E+00 -4.36634144E-01  7.61216887E+00
  35   35   35     F    9   --   1.01648289E+02  9.65296905E+00  2.12432978E-02  7.65861572E+00
  36   36   36     F    9   --   9.14443099E+01  9.65459310E+00 -4.79364805E-01  7.61828379E+00
  37   37   37     Xe   54  --   1.96125462E+02  5.08967464E+01  1.53321752E+00  6.76385295E+00
  38   38   38     Xe   54  --   1.96200859E+02  5.17862701E+01  8.24735971E-01  6.76416907E+00
  39   39   39     Xe   54  --   1.95527274E+02  5.12893074E+01  1.02155872E-01  6.75659558E+00
  40   40   40     Xe   54  --   1.96185971E+02  5.11058042E+01  2.24674460E+00  6.76368935E+00
  41   41   41     Xe   54  --   1.96169392E+02  7.94308518E+01  1.35008765E+01  6.76379489E+00
  42   42   42     Xe   54  --   1.96124883E+02  5.25702834E+01  2.44140186E+00  6.76407203E+00
  43   43   43     Xe   54  --   1.96676868E+02  5.06830672E+01  1.00815014E+00  6.76645207E+00
  44   44   44     Xe   54  --   1.96035574E+02  5.19032423E+01  1.47517365E+00  6.76364845E+00
  45   45   45     Xe   54  --   1.96169460E+02  5.16477045E+01  2.39479437E+00  6.76395486E+00
  46   46   46     Xe   54  --   1.96011591E+02  5.09934114E+01  2.68300146E-01  6.76364233E+00
  47   47   47     Xe   54  --   1.96815652E+02  4.99074044E+01  1.65521447E-01  6.76730567E+00
  48   48   48     Xe   54  --   1.93898269E+02  5.10428019E+01  1.89051686E+00  6.75394588E+00
  49   49   49     Hg   80  --   1.20997929E+02  8.09735289E+01  1.45011617E-01  1.86414044E+01
  50   50   50     Hg   80  --   1.26925148E+02  7.15507536E+01  1.02233442E-02  1.86835481E+01
  51   51   51     Hg   80  --   1.19837423E+02  7.91618945E+01 -1.24445030E-01  1.86286337E+01
  52   52   52     Hg   80  --   1.21132455E+02  1.35006016E+02 -4.57581242E-02  1.86381237E+01
  53   53   53     Hg   80  --   1.20930658E+02  7.24309259E+01  5.02129062E-02  1.86377405E+01
  54   54   54     Hg   80  --   1.27320636E+02  7.60171904E+01 -2.99111257E-01  1.86833965E+01
------------------------------------------------------------------------------------------------
  Sum                            6.53310127E+03  1.50518850E+03 -6.94850288E-11  4.68000004E+02
```

critic2 took 15.0 s, reading the grids included, with 16 threads (Intel(R) Xeon(R) Processor).

The basins hold 468.000 of the cell's 468 valence electrons, and fill 968.11 of its 968.11 Å³. An atom's charge is the valence count that the calculation gives it, less the electrons N in its basin. Its radius is that of a sphere of the basin's volume.

| Site | Atoms | Fractional position | Valence | N | Charge (e) | Volume (Å³) | Radius (Å) |
| --- | --- | --- | --- | --- | --- | --- | --- |
| Hg1 | 1 | 0.761 0.066 0.127 | 20 | 18.641 | +1.359 | 17.93 | 1.62 |
| Hg2 | 1 | 0.242 0.558 0.082 | 20 | 18.683 | +1.317 | 18.81 | 1.65 |
| Hg3 | 1 | 0.270 0.581 0.264 | 20 | 18.629 | +1.371 | 17.76 | 1.62 |
| Hg4 | 1 | 0.783 0.085 0.219 | 20 | 18.638 | +1.362 | 17.95 | 1.62 |
| Hg5 | 1 | 0.269 0.575 0.173 | 20 | 18.638 | +1.362 | 17.92 | 1.62 |
| Hg6 | 1 | 0.805 0.129 0.309 | 20 | 18.683 | +1.317 | 18.87 | 1.65 |
| Xe1 | 1 | 0.387 0.476 0.605 | 8 | 6.764 | +1.236 | 29.06 | 1.91 |
| Xe2 | 1 | 0.870 0.965 0.545 | 8 | 6.764 | +1.236 | 29.07 | 1.91 |
| Xe3 | 1 | 0.952 0.048 0.027 | 8 | 6.757 | +1.243 | 28.97 | 1.91 |
| Xe4 | 1 | 0.912 0.008 0.786 | 8 | 6.764 | +1.236 | 29.07 | 1.91 |
| Xe5 | 1 | 0.400 0.498 0.726 | 8 | 6.764 | +1.236 | 29.07 | 1.91 |
| Xe6 | 1 | 0.896 0.986 0.665 | 8 | 6.764 | +1.236 | 29.06 | 1.91 |
| Xe7 | 1 | 0.440 0.538 0.967 | 8 | 6.766 | +1.234 | 29.14 | 1.91 |
| Xe8 | 1 | 0.934 0.028 0.906 | 8 | 6.764 | +1.236 | 29.05 | 1.91 |
| Xe9 | 1 | 0.427 0.518 0.846 | 8 | 6.764 | +1.236 | 29.07 | 1.91 |
| Xe10 | 1 | 0.354 0.453 0.484 | 8 | 6.764 | +1.236 | 29.05 | 1.91 |
| Xe11 | 1 | 0.840 0.941 0.424 | 8 | 6.767 | +1.233 | 29.17 | 1.91 |
| Xe12 | 1 | 0.323 0.431 0.364 | 8 | 6.754 | +1.246 | 28.73 | 1.90 |
| F1 | 1 | 0.395 0.481 0.639 | 7 | 7.619 | -0.619 | 14.65 | 1.52 |
| F2 | 1 | 0.896 0.979 0.631 | 7 | 7.618 | -0.618 | 14.64 | 1.52 |
| F3 | 1 | 0.882 0.972 0.579 | 7 | 7.618 | -0.618 | 14.65 | 1.52 |
| F4 | 1 | 0.380 0.470 0.571 | 7 | 7.618 | -0.618 | 14.65 | 1.52 |
| F5 | 1 | 0.362 0.461 0.519 | 7 | 7.618 | -0.618 | 14.65 | 1.52 |
| F6 | 1 | 0.859 0.958 0.510 | 7 | 7.617 | -0.617 | 14.64 | 1.52 |
| F7 | 1 | 0.926 0.013 0.820 | 7 | 7.619 | -0.619 | 14.65 | 1.52 |
| F8 | 1 | 0.422 0.511 0.812 | 7 | 7.618 | -0.618 | 14.64 | 1.52 |
| F9 | 1 | 0.402 0.504 0.760 | 7 | 7.618 | -0.618 | 14.65 | 1.52 |
| F10 | 1 | 0.899 0.002 0.752 | 7 | 7.618 | -0.618 | 14.65 | 1.52 |
| F11 | 1 | 0.896 0.994 0.700 | 7 | 7.618 | -0.618 | 14.65 | 1.52 |
| F12 | 1 | 0.399 0.491 0.691 | 7 | 7.618 | -0.618 | 14.64 | 1.52 |
| F13 | 1 | 0.444 0.544 0.001 | 7 | 7.614 | -0.614 | 14.68 | 1.52 |
| F14 | 1 | 0.940 0.042 0.993 | 7 | 7.609 | -0.609 | 14.64 | 1.52 |
| F15 | 1 | 0.936 0.034 0.941 | 7 | 7.619 | -0.619 | 14.66 | 1.52 |
| F16 | 1 | 0.436 0.532 0.932 | 7 | 7.619 | -0.619 | 14.65 | 1.52 |
| F17 | 1 | 0.932 0.022 0.872 | 7 | 7.618 | -0.618 | 14.65 | 1.52 |
| F18 | 1 | 0.431 0.525 0.881 | 7 | 7.618 | -0.618 | 14.65 | 1.52 |
| F19 | 1 | 0.191 0.071 0.151 | 7 | 7.679 | -0.679 | 13.08 | 1.46 |
| F20 | 1 | 0.695 0.570 0.150 | 7 | 7.683 | -0.683 | 13.22 | 1.47 |
| F21 | 1 | 0.829 0.562 0.104 | 7 | 7.673 | -0.673 | 13.08 | 1.46 |
| F22 | 1 | 0.322 0.062 0.105 | 7 | 7.681 | -0.681 | 13.14 | 1.46 |
| F23 | 1 | 0.975 0.054 0.062 | 7 | 7.616 | -0.616 | 13.49 | 1.48 |
| F24 | 1 | 0.524 0.552 0.054 | 7 | 7.659 | -0.659 | 15.14 | 1.53 |
| F25 | 1 | 0.802 0.558 0.288 | 7 | 7.671 | -0.671 | 12.79 | 1.45 |
| F26 | 1 | 0.301 0.069 0.286 | 7 | 7.693 | -0.693 | 13.14 | 1.46 |
| F27 | 1 | 0.235 0.094 0.241 | 7 | 7.678 | -0.678 | 12.91 | 1.46 |
| F28 | 1 | 0.741 0.593 0.242 | 7 | 7.690 | -0.690 | 13.21 | 1.47 |
| F29 | 1 | 0.841 0.580 0.196 | 7 | 7.682 | -0.682 | 13.17 | 1.46 |
| F30 | 1 | 0.344 0.079 0.196 | 7 | 7.681 | -0.681 | 13.10 | 1.46 |
| F31 | 1 | 0.849 0.947 0.459 | 7 | 7.620 | -0.620 | 14.65 | 1.52 |
| F32 | 1 | 0.346 0.445 0.450 | 7 | 7.619 | -0.619 | 14.66 | 1.52 |
| F33 | 1 | 0.333 0.437 0.398 | 7 | 7.607 | -0.607 | 14.65 | 1.52 |
| F34 | 1 | 0.832 0.936 0.390 | 7 | 7.612 | -0.612 | 14.62 | 1.52 |
| F35 | 1 | 0.815 0.869 0.339 | 7 | 7.659 | -0.659 | 15.06 | 1.53 |
| F36 | 1 | 0.312 0.414 0.329 | 7 | 7.618 | -0.618 | 13.55 | 1.48 |

For an error bar the charges were found again in r²SCAN with lighter settings: 500 eV, a 2×2×1 mesh, a grid of 48×48×720 points and no rVV10.

```
* Integrated atomic properties
# Integrable properties 1 to 4
# Id   cp   ncp   Name  Z   mult     Volume            Pop             Lap          electrons
  1    1    1      F    9   --   9.91849446E+01  9.71777117E+00  6.82385355E-01  7.61981926E+00
  2    2    2      F    9   --   9.91460741E+01  9.73761806E+00  6.87829821E-01  7.61855855E+00
  3    3    3      F    9   --   9.92575036E+01  9.58302403E+00 -1.53344567E-01  7.61974485E+00
  4    4    4      F    9   --   9.92098846E+01  9.58407342E+00 -2.25350080E-01  7.61941180E+00
  5    5    5      F    9   --   9.92086074E+01  9.51269010E+00  1.54425036E+00  7.61984821E+00
  6    6    6      F    9   --   9.91753166E+01  9.60032725E+00  9.29218869E-01  7.61912962E+00
  7    7    7      F    9   --   9.93404536E+01  9.44685272E+00  1.06870316E+00  7.62047116E+00
  8    8    8      F    9   --   9.92492169E+01  9.47384228E+00  9.71753540E-01  7.62009112E+00
  9    9    9      F    9   --   9.91874312E+01  9.64776547E+00 -8.34410491E-02  7.61949426E+00
  10   10   10     F    9   --   9.91217361E+01  9.88088727E+00 -1.32262290E-01  7.61852510E+00
  11   11   11     F    9   --   9.92942176E+01  9.67048110E+00  3.68800807E-01  7.62005962E+00
  12   12   12     F    9   --   9.92377433E+01  9.56165493E+00  4.56191766E-01  7.61992180E+00
  13   13   13     F    9   --   9.93501177E+01  9.62254690E+00  1.20670747E+00  7.61493256E+00
  14   14   14     F    9   --   9.91062218E+01  1.02246028E+01 -5.77554782E-01  7.60992813E+00
  15   15   15     F    9   --   9.93952018E+01  9.54836167E+00  1.04559151E+00  7.62150765E+00
  16   16   16     F    9   --   9.92733216E+01  9.52633147E+00  1.98942246E+00  7.62097967E+00
  17   17   17     F    9   --   9.91153600E+01  9.85842209E+00 -4.67295916E-01  7.61797565E+00
  18   18   18     F    9   --   9.91371296E+01  9.69120205E+00 -2.87378855E-01  7.61900570E+00
  19   19   19     F    9   --   8.82493377E+01  9.57492241E+00 -5.60008167E-02  7.68206586E+00
  20   20   20     F    9   --   8.91617367E+01  9.60846868E+00  1.00439434E-01  7.68602337E+00
  21   21   21     F    9   --   8.82026269E+01  9.71804401E+00 -1.02651150E-01  7.67517906E+00
  22   22   22     F    9   --   8.86872139E+01  9.68702811E+00 -6.81579321E-03  7.68418086E+00
  23   23   23     F    9   --   9.12656926E+01  9.50893590E+00  3.98462642E-01  7.61795912E+00
  24   24   24     F    9   --   1.02398061E+02  9.52797005E+00  5.88158243E-02  7.65853169E+00
  25   25   25     F    9   --   8.62701114E+01  9.53564265E+00  2.21500225E-02  7.67388299E+00
  26   26   26     F    9   --   8.86745678E+01  9.54946843E+00  1.56212566E-01  7.69776119E+00
  27   27   27     F    9   --   8.72000039E+01  9.53647785E+00  1.82033291E-01  7.68227306E+00
  28   28   28     F    9   --   8.91918053E+01  9.50758241E+00  1.81124984E-01  7.69542972E+00
  29   29   29     F    9   --   8.88535326E+01  9.67118621E+00 -3.98303961E-01  7.68493095E+00
  30   30   30     F    9   --   8.83992081E+01  9.64414765E+00  5.63988809E-03  7.68394381E+00
  31   31   31     F    9   --   9.91997113E+01  9.52666833E+00  3.20608248E-02  7.62102405E+00
  32   32   32     F    9   --   9.92530968E+01  9.53087614E+00  2.26656138E-01  7.61992801E+00
  33   33   33     F    9   --   9.92717381E+01  9.65840601E+00  6.33977398E-01  7.60988546E+00
  34   34   34     F    9   --   9.90255371E+01  1.00078856E+01 -1.26845548E-01  7.61390843E+00
  35   35   35     F    9   --   1.01817798E+02  9.71638706E+00  1.03652615E-01  7.65684003E+00
  36   36   36     F    9   --   9.16408976E+01  9.93234988E+00 -6.83464970E-01  7.61918107E+00
  37   37   37     Xe   54  --   1.95378624E+02  4.96891699E+01 -4.89835681E-01  6.76066885E+00
  38   38   38     Xe   54  --   1.95448015E+02  5.05810699E+01 -8.44206360E-01  6.76129849E+00
  39   39   39     Xe   54  --   1.94714659E+02  4.93243930E+01 -3.19178582E-01  6.75354152E+00
  40   40   40     Xe   54  --   1.95446192E+02  5.12389518E+01 -1.01974628E+00  6.76113239E+00
  41   41   41     Xe   54  --   1.95460093E+02  5.12048850E+01 -4.35568991E-02  6.76056048E+00
  42   42   42     Xe   54  --   1.95398501E+02  5.33358625E+01 -1.20450628E+00  6.76146554E+00
  43   43   43     Xe   54  --   1.95940545E+02  5.94121419E+01 -2.49111787E+00  6.76391570E+00
  44   44   44     Xe   54  --   1.95297527E+02  5.01564814E+01 -7.13146544E-01  6.76061969E+00
  45   45   45     Xe   54  --   1.95412612E+02  5.01968736E+01 -7.16177018E-01  6.76069667E+00
  46   46   46     Xe   54  --   1.95274968E+02  5.41075806E+01 -1.64735009E+00  6.76022731E+00
  47   47   47     Xe   54  --   1.96084009E+02  4.96570290E+01 -1.77117375E-01  6.76438634E+00
  48   48   48     Xe   54  --   1.93219287E+02  4.97169589E+01 -1.97761092E-01  6.75171779E+00
  49   49   49     Hg   80  --   1.21067257E+02  7.22275571E+01 -9.20897651E-02  1.86364364E+01
  50   50   50     Hg   80  --   1.26968274E+02  7.39863615E+01 -6.48934510E-02  1.86790080E+01
  51   51   51     Hg   80  --   1.19802220E+02  9.01487758E+01  2.54411029E-01  1.86213912E+01
  52   52   52     Hg   80  --   1.21116876E+02  7.14755348E+01  1.88021350E-02  1.86313612E+01
  53   53   53     Hg   80  --   1.20965486E+02  7.23509320E+01 -5.79922131E-02  1.86316812E+01
  54   54   54     Hg   80  --   1.27300958E+02  7.30164267E+01  1.92707570E-02  1.86774760E+01
  55    --   --    ??   --  --   5.20087972E-02  7.74828857E-05  3.48206043E-02  7.75199262E-05
------------------------------------------------------------------------------------------------
  Sum                            6.53310127E+03  1.41915797E+03  1.12192061E-11  4.67999996E+02
```

critic2 took 6.1 s, reading the grids included, with 16 threads (AMD EPYC).

Then they were found with those settings in the hybrid HSE06.

```
       N       E                     dE             d eps       ncg     rms          rms(c)
DAV:   1    -0.162579935099E+03   -0.16258E+03   -0.83906E+00  2368   0.995E+00    0.601E+00
DAV:   2    -0.162695071398E+03   -0.11514E+00   -0.60628E-01  2908   0.308E+00    0.508E+00
DAV:   3    -0.162683191758E+03    0.11880E-01   -0.26272E-02  2568   0.751E-01    0.396E+00
DAV:   4    -0.162676346403E+03    0.68454E-02   -0.85348E-03  2244   0.362E-01    0.298E+00
DAV:   5    -0.162673574442E+03    0.27720E-02   -0.26427E-03  1204   0.200E-01    0.220E+00
DAV:   6    -0.162672167446E+03    0.14070E-02   -0.11235E-03  1016   0.164E-01    0.164E+00
DAV:   7    -0.162671483309E+03    0.68414E-03   -0.92531E-04  1008   0.142E-01    0.121E+00
DAV:   8    -0.162671172423E+03    0.31089E-03   -0.59418E-04  1008   0.120E-01    0.903E-01
DAV:   9    -0.162671038153E+03    0.13427E-03   -0.40338E-04  1008   0.958E-02    0.665E-01
DAV:  10    -0.162670990576E+03    0.47578E-04   -0.26170E-04  1008   0.825E-02    0.494E-01
DAV:  11    -0.162670978505E+03    0.12071E-04   -0.17179E-04  1008   0.646E-02    0.363E-01
DAV:  12    -0.162670983713E+03   -0.52077E-05   -0.11347E-04  1008   0.539E-02    0.270E-01
DAV:  13    -0.162670992999E+03   -0.92860E-05   -0.72737E-05  1008   0.436E-02    0.198E-01
DAV:  14    -0.162671002377E+03   -0.93782E-05   -0.50796E-05  1008   0.350E-02
   1 F= -.16267100E+03 E0= -.16267100E+03  d E =-.206317E-40
```

```
* Integrated atomic properties
# Integrable properties 1 to 4
# Id   cp   ncp   Name  Z   mult     Volume            Pop             Lap          electrons
  1    1    1      F    9   --   9.98626682E+01  9.73804352E+00  6.38638819E-01  7.63973560E+00
  2    2    2      F    9   --   9.98294736E+01  9.75796908E+00  8.48152539E-01  7.63857563E+00
  3    3    3      F    9   --   9.99323930E+01  9.60334871E+00 -7.73491675E-02  7.63966169E+00
  4    4    4      F    9   --   9.98808064E+01  9.60421723E+00 -1.88572338E-01  7.63914850E+00
  5    5    5      F    9   --   9.98804033E+01  9.53285710E+00  1.69799819E+00  7.63958857E+00
  6    6    6      F    9   --   9.98518315E+01  9.62066240E+00  1.02203690E+00  7.63907862E+00
  7    7    7      F    9   --   1.00016421E+02  9.46718042E+00  1.17356440E+00  7.64034929E+00
  8    8    8      F    9   --   9.99138771E+01  9.49393010E+00  1.04157389E+00  7.63975002E+00
  9    9    9      F    9   --   9.98655671E+01  9.66807256E+00 -7.77288191E-02  7.63940400E+00
  10   10   10     F    9   --   9.97977690E+01  9.90115920E+00 -3.39956626E-02  7.63852283E+00
  11   11   11     F    9   --   9.99712271E+01  9.69074469E+00  5.25339483E-01  7.63995656E+00
  12   12   12     F    9   --   9.99065642E+01  9.58179359E+00  4.14061619E-01  7.63963719E+00
  13   13   13     F    9   --   1.00033719E+02  9.64270085E+00  1.49513848E+00  7.63468429E+00
  14   14   14     F    9   --   9.97645879E+01  1.02438524E+01 -5.63157627E-01  7.62891357E+00
  15   15   15     F    9   --   1.00066802E+02  9.56855982E+00  1.06164354E+00  7.64132642E+00
  16   16   16     F    9   --   9.99455803E+01  9.54652615E+00  2.24579519E+00  7.64076990E+00
  17   17   17     F    9   --   9.97932448E+01  9.87866443E+00 -4.23676689E-01  7.63793172E+00
  18   18   18     F    9   --   9.98175699E+01  9.71157115E+00 -2.22457372E-01  7.63901587E+00
  19   19   19     F    9   --   8.91798264E+01  9.60015535E+00 -5.08978674E-02  7.70711424E+00
  20   20   20     F    9   --   9.01237333E+01  9.63415907E+00  9.86170427E-02  7.71156717E+00
  21   21   21     F    9   --   8.90679360E+01  9.74200816E+00 -1.01970474E-01  7.69874439E+00
  22   22   22     F    9   --   8.95759717E+01  9.71233171E+00 -1.79163199E-03  7.70908388E+00
  23   23   23     F    9   --   9.20988699E+01  9.53166668E+00  3.78922446E-01  7.64012427E+00
  24   24   24     F    9   --   1.03235759E+02  9.55196414E+00  5.07785644E-02  7.68176585E+00
  25   25   25     F    9   --   8.70907545E+01  9.56038578E+00 -2.48473065E-02  7.69825729E+00
  26   26   26     F    9   --   8.96195143E+01  9.57608657E+00  1.57780104E-01  7.72404485E+00
  27   27   27     F    9   --   8.81233001E+01  9.56222940E+00  1.77338814E-01  7.70797954E+00
  28   28   28     F    9   --   9.01774457E+01  9.53382870E+00  2.03803593E-01  7.72162044E+00
  29   29   29     F    9   --   8.98093042E+01  9.69663772E+00 -4.28727116E-01  7.71044409E+00
  30   30   30     F    9   --   8.93492987E+01  9.67005791E+00  2.13774576E-03  7.70988716E+00
  31   31   31     F    9   --   9.98781177E+01  9.54729318E+00  2.71758953E-02  7.64114789E+00
  32   32   32     F    9   --   9.99287225E+01  9.55112370E+00  3.75843525E-01  7.63974528E+00
  33   33   33     F    9   --   9.99285504E+01  9.67778944E+00  7.30539930E-01  7.62873000E+00
  34   34   34     F    9   --   9.96947750E+01  1.00277138E+01 -1.55170617E-01  7.63337694E+00
  35   35   35     F    9   --   1.02664993E+02  9.74132589E+00  1.12826734E-01  7.68111767E+00
  36   36   36     F    9   --   9.24972793E+01  9.95562901E+00 -2.70195738E-01  7.64203729E+00
  37   37   37     Xe   54  --   1.94031059E+02  4.96488486E+01 -4.78297502E-01  6.72105386E+00
  38   38   38     Xe   54  --   1.94095128E+02  5.05404624E+01 -1.01072359E+00  6.72146076E+00
  39   39   39     Xe   54  --   1.93339192E+02  4.92812299E+01 -3.71207542E-01  6.71072905E+00
  40   40   40     Xe   54  --   1.94094104E+02  5.11982982E+01 -1.21812692E+00  6.72126821E+00
  41   41   41     Xe   54  --   1.94111142E+02  5.11644291E+01 -2.11772007E-02  6.72094774E+00
  42   42   42     Xe   54  --   1.94046125E+02  5.32952523E+01 -1.51429958E+00  6.72157999E+00
  43   43   43     Xe   54  --   1.94593462E+02  5.93718909E+01 -3.02742070E+00  6.72429304E+00
  44   44   44     Xe   54  --   1.93950052E+02  5.01159899E+01 -7.80818966E-01  6.72091581E+00
  45   45   45     Xe   54  --   1.94066894E+02  5.01565166E+01 -8.49004600E-01  6.72108119E+00
  46   46   46     Xe   54  --   1.93930382E+02  5.40672370E+01 -1.95320241E+00  6.72066918E+00
  47   47   47     Xe   54  --   1.94727420E+02  4.96165137E+01 -1.39209177E-01  6.72445582E+00
  48   48   48     Xe   54  --   1.91836806E+02  4.96736399E+01 -3.67133287E-01  6.70869886E+00
  49   49   49     Hg   80  --   1.19168822E+02  7.21756550E+01 -3.55382361E-02  1.85850836E+01
  50   50   50     Hg   80  --   1.25200403E+02  7.39427991E+01 -5.72584374E-02  1.86356084E+01
  51   51   51     Hg   80  --   1.17877444E+02  9.00922414E+01 -7.27096777E-02  1.85658038E+01
  52   52   52     Hg   80  --   1.19210792E+02  7.14227955E+01  2.06441646E-02  1.85796649E+01
  53   53   53     Hg   80  --   1.19069707E+02  7.22987660E+01 -5.37692191E-02  1.85804778E+01
  54   54   54     Hg   80  --   1.25527205E+02  7.29718560E+01  3.29201803E-02  1.86332981E+01
  55    --   --    ??   --  --   5.04715403E-02  6.68596549E-05  3.71636855E-02  6.72336872E-05
------------------------------------------------------------------------------------------------
  Sum                            6.53310127E+03  1.41915873E+03  1.38703701E-11  4.67999996E+02
```

The error bar is the root of the sum of the squares of the two changes in each element's mean. It covers the settings and the choice between these two functionals, and not the choice of how to divide space.

| Element | First run (e) | Lighter settings (e) | HSE06 (e) | ± |
| --- | --- | --- | --- | --- |
| Hg | +1.348 | +1.354 | +1.403 | 0.050 |
| Xe | +1.237 | +1.240 | +1.280 | 0.040 |
| F | -0.637 | -0.639 | -0.661 | 0.022 |

Hirshfeld's rule divides space otherwise. It shares the density at each point among the atoms in proportion to their free, neutral densities, and usually gives smaller charges. Here it was applied to the smooth valence density of the first run.

```
* Integrated atomic properties
# Integrable properties 1 to 4
# Id   cp   ncp   Name  Z   mult     Volume            Pop             Lap          electrons
  1    1    1      F    9   --   7.82252444E+01  9.21553126E+00 -1.53698194E+00  7.24922379E+00
  2    2    2      F    9   --   7.82258856E+01  9.23863936E+00 -1.53844251E+00  7.24851649E+00
  3    3    3      F    9   --   7.82438811E+01  9.23067796E+00 -1.53663248E+00  7.24928730E+00
  4    4    4      F    9   --   7.82394863E+01  9.30414965E+00 -1.54019582E+00  7.24851527E+00
  5    5    5      F    9   --   7.82385556E+01  9.22669862E+00 -1.53726019E+00  7.24899775E+00
  6    6    6      F    9   --   7.82132903E+01  9.20015326E+00 -1.53758470E+00  7.24837301E+00
  7    7    7      F    9   --   7.82429065E+01  9.20098387E+00 -1.53770641E+00  7.24921643E+00
  8    8    8      F    9   --   7.82386396E+01  9.18045420E+00 -1.53648552E+00  7.24851857E+00
  9    9    9      F    9   --   7.82528221E+01  9.22843224E+00 -1.53281632E+00  7.24923826E+00
  10   10   10     F    9   --   7.82438959E+01  9.26489884E+00 -1.53876149E+00  7.24848277E+00
  11   11   11     F    9   --   7.82485757E+01  9.18592228E+00 -1.53555617E+00  7.24927891E+00
  12   12   12     F    9   --   7.82317509E+01  9.21677975E+00 -1.53462136E+00  7.24849955E+00
  13   13   13     F    9   --   7.85666507E+01  9.21192094E+00 -1.53519514E+00  7.24517826E+00
  14   14   14     F    9   --   7.84024326E+01  9.19763756E+00 -1.53729005E+00  7.23905117E+00
  15   15   15     F    9   --   7.82831669E+01  9.42776977E+00 -1.54306123E+00  7.24990333E+00
  16   16   16     F    9   --   7.82022585E+01  9.27225911E+00 -1.53797151E+00  7.24978773E+00
  17   17   17     F    9   --   7.82479262E+01  9.21918208E+00 -1.53697004E+00  7.24833249E+00
  18   18   18     F    9   --   7.82353220E+01  9.22873328E+00 -1.53779355E+00  7.24916015E+00
  19   19   19     F    9   --   6.33022947E+01  9.25456068E+00 -1.68742968E+00  7.27510177E+00
  20   20   20     F    9   --   6.36296261E+01  9.24811715E+00 -1.68899101E+00  7.27820136E+00
  21   21   21     F    9   --   6.34717078E+01  9.20576736E+00 -1.70529020E+00  7.26381306E+00
  22   22   22     F    9   --   6.36099278E+01  9.26837663E+00 -1.68704505E+00  7.27805097E+00
  23   23   23     F    9   --   6.96066907E+01  9.13164743E+00 -1.76110289E+00  7.20123928E+00
  24   24   24     F    9   --   7.81138072E+01  9.30214753E+00 -1.28245278E+00  7.34021327E+00
  25   25   25     F    9   --   6.24721560E+01  9.25610646E+00 -1.72570069E+00  7.25831375E+00
  26   26   26     F    9   --   6.33385172E+01  9.41708621E+00 -1.68990893E+00  7.28881170E+00
  27   27   27     F    9   --   6.26130935E+01  9.30064301E+00 -1.69687508E+00  7.27295848E+00
  28   28   28     F    9   --   6.33986807E+01  9.19175531E+00 -1.68564535E+00  7.28582376E+00
  29   29   29     F    9   --   6.34561020E+01  9.20977899E+00 -1.69049775E+00  7.27679613E+00
  30   30   30     F    9   --   6.33272151E+01  9.26550081E+00 -1.68422854E+00  7.27844755E+00
  31   31   31     F    9   --   7.81949688E+01  9.34301045E+00 -1.53903833E+00  7.25086452E+00
  32   32   32     F    9   --   7.82809991E+01  9.28240056E+00 -1.54018745E+00  7.24932257E+00
  33   33   33     F    9   --   7.84573460E+01  9.30397267E+00 -1.53966520E+00  7.23784332E+00
  34   34   34     F    9   --   7.83161095E+01  9.50185972E+00 -1.53970667E+00  7.24344390E+00
  35   35   35     F    9   --   7.78144029E+01  9.33650249E+00 -1.28106706E+00  7.34106734E+00
  36   36   36     F    9   --   6.98908205E+01  9.24798579E+00 -1.75208534E+00  7.20589431E+00
  37   37   37     Xe   54  --   2.37345795E+02  5.16220554E+01  3.07705463E+00  7.50226545E+00
  38   38   38     Xe   54  --   2.37375019E+02  5.25112974E+01  3.07432143E+00  7.50227896E+00
  39   39   39     Xe   54  --   2.34860839E+02  5.19988240E+01  3.01494446E+00  7.47905817E+00
  40   40   40     Xe   54  --   2.37378803E+02  5.18312508E+01  3.07649349E+00  7.50229518E+00
  41   41   41     Xe   54  --   2.37379930E+02  8.01561878E+01  3.06739873E+00  7.50229311E+00
  42   42   42     Xe   54  --   2.37352376E+02  5.32952856E+01  3.07415341E+00  7.50220047E+00
  43   43   43     Xe   54  --   2.37803122E+02  5.14074030E+01  3.07110028E+00  7.50391721E+00
  44   44   44     Xe   54  --   2.37279993E+02  5.26285673E+01  3.08025039E+00  7.50207556E+00
  45   45   45     Xe   54  --   2.37397067E+02  5.23728732E+01  3.07407879E+00  7.50225397E+00
  46   46   46     Xe   54  --   2.37226321E+02  5.17187685E+01  3.07783637E+00  7.50206376E+00
  47   47   47     Xe   54  --   2.37916151E+02  5.06311750E+01  3.07635295E+00  7.50416976E+00
  48   48   48     Xe   54  --   2.33357042E+02  5.17547119E+01  3.03579185E+00  7.47878245E+00
  49   49   49     Hg   80  --   1.71252381E+02  8.17779778E+01  3.37345462E+00  1.94472110E+01
  50   50   50     Hg   80  --   1.78389451E+02  7.23414304E+01  3.27559055E+00  1.94757238E+01
  51   51   51     Hg   80  --   1.69590976E+02  7.99663297E+01  3.38210082E+00  1.94342002E+01
  52   52   52     Hg   80  --   1.71440989E+02  1.35812104E+02  3.37397814E+00  1.94454830E+01
  53   53   53     Hg   80  --   1.71523816E+02  7.32380737E+01  3.37857087E+00  1.94461947E+01
  54   54   54     Hg   80  --   1.78154038E+02  7.68061455E+01  3.26477263E+00  1.94737693E+01
------------------------------------------------------------------------------------------------
  Sum                            6.53310127E+03  1.50518850E+03 -1.08443521E-09  4.68000004E+02
```

critic2 took 17.8 s, reading the grids included, with 16 threads (Intel(R) Xeon(R) Processor).

| Element | Valence | Mean N | Hirshfeld charge (e) | Bader charge (e) |
| --- | --- | --- | --- | --- |
| Hg | 20 | 19.454 | +0.546 | +1.348 |
| Xe | 8 | 7.499 | +0.501 | +1.237 |
| F | 7 | 7.258 | -0.258 | -0.637 |

The nominal charges are oxidation states that were assumed with the composition, and not calculated, so they need not be this structure's. Against them the mean Bader charges are Hg +1.35 for +2 (67%), Xe +1.24 for +2 (62%) and F -0.64 for -1 (64%).

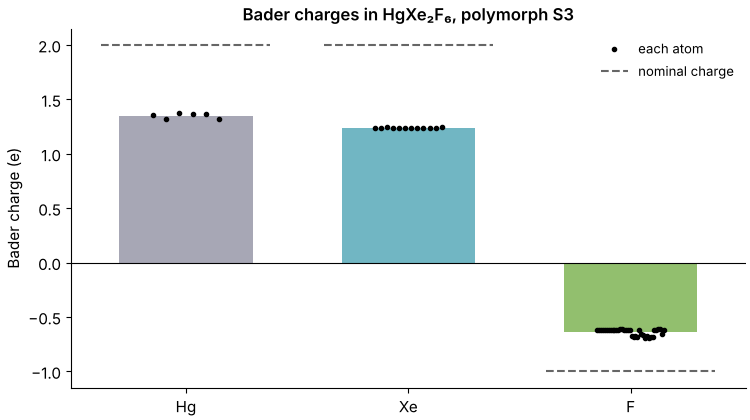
The Bader charge of each atom (dots) and each element's mean (bars), with the assumed nominal charges (dashed).

Neighbours are pairs with no third atom in the sphere that they span, and within 1.2 times either atom's nearest distance, with each distance scaled by the two covalent radii. A contact with under a fifth of the density of the densest one between the same elements is left out, as is one whose line dips twice. Along each pair's straight line the density of all electrons was interpolated, and its least value found. That lies close to the bond critical point of an unbent bond. It is low where closed shells touch, and higher where electrons are shared. Its place divides the distance into two radii.

| Pair | Distance (Å) | In the cell | Least density (e/Å³) | First radius (Å) | Second radius (Å) |
| --- | --- | --- | --- | --- | --- |
| Xe12–F33 | 2.010 | 1 | 0.830 | 1.05 | 0.96 |
| Xe3–F14 | 2.011 | 1 | 0.829 | 1.05 | 0.97 |
| Xe11–F34 | 2.014 | 1 | 0.824 | 1.05 | 0.97 |
| Xe7–F13 | 2.015 | 1 | 0.822 | 1.05 | 0.97 |
| Xe1–F1 | 2.018 | 1 | 0.815 | 1.05 | 0.97 |
| Xe1–F4 | 2.018 | 1 | 0.817 | 1.05 | 0.97 |
| Xe2–F6 | 2.018 | 1 | 0.817 | 1.05 | 0.97 |
| Xe2–F3 | 2.018 | 1 | 0.815 | 1.05 | 0.97 |
| Xe4–F7 | 2.018 | 1 | 0.816 | 1.05 | 0.97 |
| Xe4–F10 | 2.018 | 1 | 0.817 | 1.05 | 0.97 |
| Xe5–F12 | 2.018 | 1 | 0.817 | 1.05 | 0.97 |
| Xe5–F9 | 2.018 | 1 | 0.816 | 1.05 | 0.97 |
| Xe6–F2 | 2.018 | 1 | 0.816 | 1.05 | 0.97 |
| Xe8–F17 | 2.018 | 1 | 0.817 | 1.05 | 0.97 |
| Xe9–F8 | 2.018 | 1 | 0.817 | 1.05 | 0.97 |
| Xe9–F18 | 2.018 | 1 | 0.815 | 1.05 | 0.97 |
| Xe10–F32 | 2.018 | 1 | 0.815 | 1.05 | 0.97 |
| Xe10–F5 | 2.018 | 1 | 0.816 | 1.05 | 0.97 |
| Xe6–F11 | 2.019 | 1 | 0.815 | 1.05 | 0.97 |
| Xe7–F16 | 2.019 | 1 | 0.815 | 1.05 | 0.97 |
| Xe8–F15 | 2.019 | 1 | 0.814 | 1.05 | 0.97 |
| Xe11–F31 | 2.020 | 1 | 0.812 | 1.05 | 0.97 |
| Xe3–F23 | 2.045 | 1 | 0.763 | 1.06 | 0.98 |
| Xe12–F36 | 2.050 | 1 | 0.753 | 1.07 | 0.98 |
| Hg2–F24 | 2.029 | 1 | 0.748 | 1.10 | 0.93 |
| Hg6–F35 | 2.035 | 1 | 0.738 | 1.10 | 0.94 |
| Hg2–F21 | 2.122 | 1 | 0.584 | 1.15 | 0.98 |
| Hg6–F25 | 2.160 | 1 | 0.532 | 1.17 | 0.99 |
| Hg1–F22 | 2.178 | 1 | 0.515 | 1.18 | 1.00 |
| Hg1–F19 | 2.188 | 1 | 0.501 | 1.18 | 1.01 |
| Hg5–F20 | 2.204 | 1 | 0.483 | 1.19 | 1.01 |
| Hg5–F29 | 2.208 | 1 | 0.478 | 1.19 | 1.02 |
| Hg4–F30 | 2.212 | 1 | 0.474 | 1.19 | 1.02 |
| Hg4–F27 | 2.219 | 1 | 0.466 | 1.20 | 1.02 |
| Hg3–F28 | 2.310 | 1 | 0.377 | 1.25 | 1.06 |
| Hg3–F26 | 2.345 | 1 | 0.347 | 1.27 | 1.08 |
| Hg3–F25 | 2.374 | 1 | 0.323 | 1.28 | 1.09 |
| Hg3–F27 | 2.411 | 1 | 0.296 | 1.30 | 1.11 |
| Hg4–F29 | 2.447 | 1 | 0.273 | 1.32 | 1.13 |
| Hg5–F19 | 2.451 | 1 | 0.271 | 1.32 | 1.13 |
| Hg5–F30 | 2.452 | 2 | 0.271 | 1.32 | 1.13 |
| Hg5–F19 | 2.452 | 1 | 0.270 | 1.32 | 1.13 |
| Hg1–F20 | 2.453 | 1 | 0.271 | 1.32 | 1.13 |
| Hg3–F26 | 2.454 | 1 | 0.270 | 1.33 | 1.13 |
| Hg1–F20 | 2.455 | 1 | 0.269 | 1.33 | 1.13 |
| Hg6–F26 | 2.457 | 1 | 0.269 | 1.33 | 1.13 |
| Hg4–F29 | 2.458 | 1 | 0.267 | 1.33 | 1.13 |
| Hg4–F28 | 2.462 | 1 | 0.265 | 1.33 | 1.13 |
| Hg6–F26 | 2.466 | 1 | 0.264 | 1.33 | 1.13 |
| Hg3–F28 | 2.473 | 1 | 0.258 | 1.34 | 1.14 |
| Hg2–F22 | 2.484 | 1 | 0.252 | 1.34 | 1.14 |
| Hg2–F22 | 2.486 | 1 | 0.252 | 1.34 | 1.14 |
| Hg1–F21 | 2.487 | 1 | 0.249 | 1.34 | 1.14 |
| Hg1–F21 | 2.489 | 1 | 0.248 | 1.34 | 1.14 |
| Hg4–F28 | 2.490 | 1 | 0.249 | 1.34 | 1.15 |
| Hg3–F27 | 2.520 | 1 | 0.230 | 1.36 | 1.16 |
| Hg3–F25 | 2.551 | 1 | 0.213 | 1.38 | 1.17 |
| Hg4–F27 | 2.578 | 1 | 0.201 | 1.39 | 1.19 |

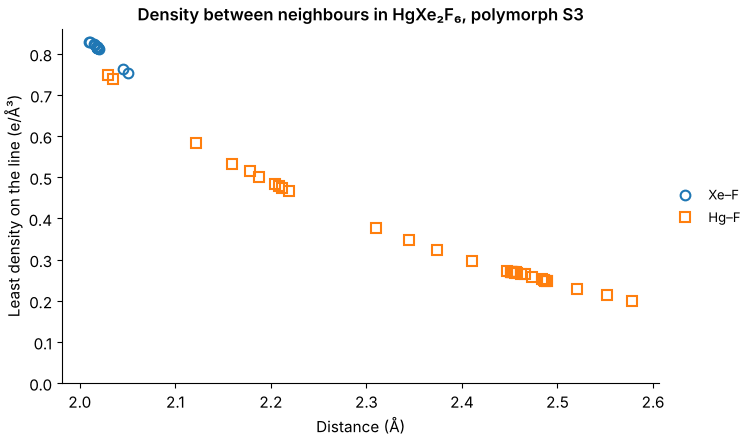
The least electron density on the straight line between each pair of neighbours, against their distance.

This is the density in e/Å³ along the densest contact of each pair of elements, against the share of the way from the first atom to the second.

| Share | Xe–F, 2.01 Å | Hg–F, 2.03 Å |
| --- | --- | --- |
| 0.15 | 44.1 | 74.6 |
| 0.20 | 26.1 | 24.1 |
| 0.25 | 11.3 | 12.8 |
| 0.30 | 4.65 | 6.91 |
| 0.35 | 2.19 | 3.61 |
| 0.40 | 1.3 | 1.93 |
| 0.45 | 0.959 | 1.15 |
| 0.50 | 0.839 | 0.819 |
| 0.55 | 0.856 | 0.751 |
| 0.60 | 1.02 | 0.889 |
| 0.65 | 1.39 | 1.27 |
| 0.70 | 2.09 | 1.99 |
| 0.75 | 3.33 | 3.25 |
| 0.80 | 5.36 | 5.38 |
| 0.85 | 8.29 | 8.46 |

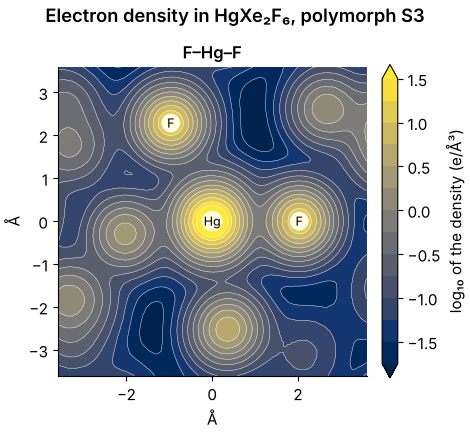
The density of all electrons in a plane through F–Hg–F, with contours a quarter of a decade apart. Atoms within 0.35 Å of a plane are labelled.

The electron localisation function, ELF, is near 1 where electrons pair, 0.5 in a uniform gas, and near 0 between closed shells. It was found from the smooth valence orbitals on a grid of 24×24×360 points, so it is only qualitative near a nucleus, and means nothing inside the cores. These are its values along the same lines.

| Share | Xe–F | Hg–F |
| --- | --- | --- |
| 0.25 | 0.30 | 0.59 |
| 0.30 | 0.41 | 0.55 |
| 0.35 | 0.50 | 0.46 |
| 0.40 | 0.55 | 0.34 |
| 0.45 | 0.54 | 0.23 |
| 0.50 | 0.52 | 0.16 |
| 0.55 | 0.52 | 0.20 |
| 0.60 | 0.58 | 0.40 |
| 0.65 | 0.69 | 0.64 |
| 0.70 | 0.75 | 0.76 |
| 0.75 | 0.75 | 0.77 |

| Pair | Mean ELF where the density is least |
| --- | --- |
| Xe–F | 0.50 |
| Hg–F | 0.10 |

Its maxima above 0.6 that lie over 0.45 Å from every nucleus mark bonding pairs, lone pairs, or the closed outer shell of an anion or a cation. One this close to a heavy atom can lie inside its core. In a void with almost no density the function is unreliable. Those over 0.5 Å beyond the nearest atom's covalent radius aren't listed. This is the highest beside each site.

| Nearest site | ELF | Fractional position | Distance (Å) | Next nearest | Its distance (Å) |
| --- | --- | --- | --- | --- | --- |
| Xe12 | 0.96 | 0.333 0.667 0.364 | 0.96 | F33 | 2.22 |
| Xe3 | 0.96 | 0.708 0.042 0.028 | 0.99 | F14 | 2.26 |
| Xe7 | 0.96 | 0.208 0.542 0.967 | 0.93 | F13 | 2.22 |
| Xe5 | 0.96 | 0.167 0.500 0.725 | 0.94 | F12 | 2.20 |
| Xe1 | 0.96 | 0.375 0.708 0.606 | 0.95 | F1 | 2.21 |
| Xe11 | 0.96 | 0.833 0.708 0.425 | 0.95 | F31 | 2.19 |
| Xe8 | 0.96 | 0.708 0.000 0.906 | 0.92 | F17 | 2.18 |
| Xe4 | 0.96 | 0.833 0.792 0.786 | 0.94 | F7 | 2.22 |
| Xe6 | 0.96 | 0.125 0.000 0.667 | 0.93 | F11 | 2.16 |
| Xe9 | 0.96 | 0.458 0.292 0.847 | 0.93 | F18 | 2.17 |
| Xe2 | 0.96 | 0.792 0.750 0.544 | 0.93 | F6 | 2.20 |
| Xe10 | 0.96 | 0.583 0.458 0.483 | 0.93 | F32 | 2.16 |
| F33 | 0.87 | 0.250 0.542 0.400 | 0.56 | Xe12 | 2.20 |
| F14 | 0.87 | 0.833 0.125 0.992 | 0.55 | Xe3 | 2.17 |
| F36 | 0.87 | 0.292 0.542 0.328 | 0.53 | Xe12 | 2.17 |
| F7 | 0.87 | 0.833 0.917 0.822 | 0.56 | Xe4 | 2.20 |
| F10 | 0.86 | 0.792 0.083 0.750 | 0.55 | Xe4 | 2.19 |
| F6 | 0.86 | 0.958 0.042 0.508 | 0.54 | Xe2 | 2.21 |
| F13 | 0.86 | 0.500 0.667 0.003 | 0.56 | Xe7 | 2.19 |
| F16 | 0.86 | 0.500 0.417 0.931 | 0.55 | Xe7 | 2.20 |
| F3 | 0.86 | 0.792 0.875 0.581 | 0.55 | Xe2 | 2.17 |
| F34 | 0.86 | 0.917 0.042 0.389 | 0.56 | Xe11 | 2.15 |
| F12 | 0.86 | 0.333 0.375 0.689 | 0.56 | Xe5 | 2.23 |
| F23 | 0.86 | 0.833 0.042 0.064 | 0.59 | Xe3 | 2.22 |
| F9 | 0.86 | 0.292 0.583 0.761 | 0.55 | Xe5 | 2.16 |
| F31 | 0.86 | 0.958 0.875 0.461 | 0.55 | Xe11 | 2.23 |
| F4 | 0.86 | 0.458 0.583 0.569 | 0.57 | Xe1 | 2.17 |
| F18 | 0.86 | 0.542 0.458 0.883 | 0.55 | Xe9 | 2.24 |
| F15 | 0.86 | 0.833 0.125 0.942 | 0.56 | Xe8 | 2.15 |
| F11 | 0.86 | 0.000 0.917 0.703 | 0.56 | Xe6 | 2.26 |
| F32 | 0.86 | 0.417 0.333 0.447 | 0.56 | Xe10 | 2.26 |
| F17 | 0.86 | 0.000 0.917 0.869 | 0.54 | Xe8 | 2.24 |
| F1 | 0.86 | 0.458 0.375 0.642 | 0.52 | Xe1 | 2.21 |
| F8 | 0.86 | 0.500 0.625 0.811 | 0.57 | Xe9 | 2.14 |
| F5 | 0.86 | 0.417 0.583 0.519 | 0.54 | Xe10 | 2.13 |
| F2 | 0.86 | 0.833 0.083 0.628 | 0.53 | Xe6 | 2.26 |
| F24 | 0.86 | 0.458 0.625 0.047 | 0.55 | Hg2 | 2.25 |
| F35 | 0.86 | 0.875 0.958 0.344 | 0.55 | Hg6 | 2.20 |
| F19 | 0.85 | 0.292 0.083 0.144 | 0.55 | Hg1 | 2.16 |
| F25 | 0.85 | 0.792 0.667 0.294 | 0.58 | Hg6 | 2.07 |
| F30 | 0.85 | 0.250 0.083 0.203 | 0.57 | Hg4 | 2.12 |
| F29 | 0.85 | 0.750 0.583 0.189 | 0.56 | Hg5 | 2.14 |
| F21 | 0.85 | 0.708 0.583 0.100 | 0.54 | Hg2 | 2.15 |
| F20 | 0.85 | 0.792 0.542 0.156 | 0.52 | Hg5 | 2.18 |
| F22 | 0.85 | 0.208 0.042 0.111 | 0.58 | Hg1 | 2.06 |
| F27 | 0.85 | 0.208 0.000 0.247 | 0.55 | Hg3 | 2.00 |
| F28 | 0.84 | 0.708 0.500 0.236 | 0.55 | Hg4 | 1.99 |
| F26 | 0.84 | 0.208 0.042 0.292 | 0.53 | Hg6 | 1.98 |
| Hg6 | 0.60 | 0.792 0.250 0.308 | 0.50 | F25 | 1.74 |
| Hg2 | 0.60 | 0.125 0.542 0.083 | 0.49 | F21 | 1.71 |

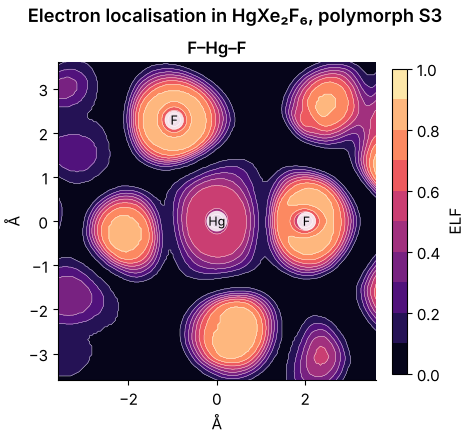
The electron localisation function of the valence electrons in a plane through F–Hg–F. Atoms within 0.35 Å of a plane are labelled, and values inside their cores mean nothing. Any specks or ragged edges where the density is low are numerical noise.

VASP averages an electron's electrostatic energy in the smooth density over a small sphere round each nucleus. Between atoms of one element, a lower energy tends to bind the core electrons more tightly. It isn't a core level, which also feels exchange and correlation, and the true shape of the atom's own shells inside its sphere. So calculated core levels can split by more or less. These are VASP's values in eV, with the atoms in order of atomic number.

```
 average (electrostatic) potential at core
       1-121.1531       2-121.1606       3-121.1446       4-121.1533       5-121.1411
       6-121.1453       7-121.1778       8-121.1855       9-121.1684      10-121.1764
      11-121.1601      12-121.1679      13-121.1912      14-121.3356      15-121.1956
      16-121.1852      17-121.1951      18-121.1844      19-120.7020      20-120.6804
      21-120.8550      22-120.6370      23-121.4765      24-119.8127      25-120.9869
      26-120.5534      27-120.7904      28-120.6419      29-120.7171      30-120.6766
      31-121.1095      32-121.1401      33-121.2731      34-121.1178      35-119.7480
      36-121.4089      37 -62.1696      38 -62.1622      39 -62.2063      40 -62.1932
      41 -62.1847      42 -62.1777      43 -62.2245      44 -62.2089      45 -62.2025
      46 -62.1528      47 -62.1547      48 -62.1113      49 -98.3799      50 -98.3781
      51 -98.4324      52 -98.4098      53 -98.3707      54 -98.3731
```

| Site | Energy at the core (eV) | Below the element's mean (eV) | Madelung potential of the Bader charges (V) | Of the nominal charges (V) |
| --- | --- | --- | --- | --- |
| Hg1 | -98.380 | -0.01 | -14.33 | -20.74 |
| Hg2 | -98.378 | -0.01 | -13.72 | -20.58 |
| Hg3 | -98.432 | +0.04 | -14.33 | -20.56 |
| Hg4 | -98.410 | +0.02 | -14.30 | -20.58 |
| Hg5 | -98.371 | -0.02 | -14.36 | -20.68 |
| Hg6 | -98.373 | -0.02 | -13.66 | -20.49 |
| Xe1 | -62.170 | -0.01 | -10.70 | -17.54 |
| Xe2 | -62.162 | -0.02 | -10.71 | -17.58 |
| Xe3 | -62.206 | +0.03 | -10.78 | -17.30 |
| Xe4 | -62.193 | +0.01 | -10.65 | -17.40 |
| Xe5 | -62.185 | +0.01 | -10.67 | -17.44 |
| Xe6 | -62.178 | 0.00 | -10.68 | -17.49 |
| Xe7 | -62.224 | +0.05 | -10.55 | -17.28 |
| Xe8 | -62.209 | +0.03 | -10.61 | -17.31 |
| Xe9 | -62.203 | +0.02 | -10.63 | -17.35 |
| Xe10 | -62.153 | -0.03 | -10.73 | -17.63 |
| Xe11 | -62.155 | -0.02 | -10.69 | -17.69 |
| Xe12 | -62.111 | -0.07 | -10.97 | -17.71 |
| F1 | -121.153 | +0.17 | +6.34 | +10.04 |
| F2 | -121.161 | +0.17 | +6.33 | +10.04 |
| F3 | -121.145 | +0.16 | +6.33 | +9.99 |
| F4 | -121.153 | +0.17 | +6.32 | +9.99 |
| F5 | -121.141 | +0.15 | +6.31 | +9.94 |
| F6 | -121.145 | +0.16 | +6.30 | +9.93 |
| F7 | -121.178 | +0.19 | +6.40 | +10.18 |
| F8 | -121.186 | +0.20 | +6.39 | +10.18 |
| F9 | -121.168 | +0.18 | +6.37 | +10.13 |
| F10 | -121.176 | +0.19 | +6.37 | +10.13 |
| F11 | -121.160 | +0.17 | +6.35 | +10.09 |
| F12 | -121.168 | +0.18 | +6.35 | +10.08 |
| F13 | -121.191 | +0.20 | +6.37 | +10.25 |
| F14 | -121.336 | +0.35 | +6.37 | +10.26 |
| F15 | -121.196 | +0.21 | +6.45 | +10.28 |
| F16 | -121.185 | +0.20 | +6.44 | +10.27 |
| F17 | -121.195 | +0.21 | +6.41 | +10.22 |
| F18 | -121.184 | +0.20 | +6.41 | +10.22 |
| F19 | -120.702 | -0.29 | +6.08 | +9.35 |
| F20 | -120.680 | -0.31 | +6.14 | +9.39 |
| F21 | -120.855 | -0.13 | +6.17 | +9.52 |
| F22 | -120.637 | -0.35 | +6.16 | +9.38 |
| F23 | -121.477 | +0.49 | +5.90 | +9.79 |
| F24 | -119.813 | -1.17 | +5.98 | +9.24 |
| F25 | -120.987 | 0.00 | +6.24 | +9.65 |
| F26 | -120.553 | -0.43 | +6.26 | +9.38 |
| F27 | -120.790 | -0.20 | +6.14 | +9.45 |
| F28 | -120.642 | -0.35 | +6.22 | +9.40 |
| F29 | -120.717 | -0.27 | +6.16 | +9.45 |
| F30 | -120.677 | -0.31 | +6.10 | +9.36 |
| F31 | -121.109 | +0.12 | +6.31 | +9.91 |
| F32 | -121.140 | +0.15 | +6.32 | +9.92 |
| F33 | -121.273 | +0.29 | +6.20 | +9.80 |
| F34 | -121.118 | +0.13 | +6.17 | +9.76 |
| F35 | -119.748 | -1.24 | +5.95 | +9.11 |
| F36 | -121.409 | +0.42 | +5.86 | +9.63 |

The Madelung potentials are Ewald sums over point charges at the other nuclei. A higher one binds electrons more tightly, but it leaves out the atom's own charge and the shapes of its neighbours, so it need not follow small shifts. Their energy, E = ½ Σ qV, is -3.85 eV per atom with the Bader charges and -9.45 with the nominal ones.

## Thermal expansion and heat capacity of polymorph S3

The phonons here are calculated in the learned interatomic potential that was used for the structure search.

A harmonic crystal doesn't expand. A real one does because its frequencies change with strain, so that straining it can lower the phonons' free energy at the cost of some elastic energy. Two routes are taken. The first expands to first order about the static structure, which gives every direction. The second finds the least of the free energy over several volumes, which also gives the bulk modulus against temperature, but it keeps the static shape of the cell at each volume. Neither includes the change of frequency that the phonons' own amplitudes bring.

### Polymorph S3

The structure (P1, 54 atoms) was taken from DFT and relaxed again in the learned potential, since phonons need a structure at rest in the forces that are used. Its volume went from 17.928 to 18.121 Å³ per atom, a change of 1.1%, and the furthest that an atom moved within the cell was 0.258 Å. The conventional cell is then a = 4.019, b = 4.171 and c = 58.376 Å, with α = 90.7°, β = 90.7° and γ = 90.0°.

The force constants come from moving each of the 54 atoms of the primitive cell by ±0.02 Å along three axes, in a supercell of 3564 atoms whose shortest repeat is 34.7 Å. On a mesh of 16×16×2 wave vectors, which avoids Γ, the frequencies reach 17.79 THz and average 6.16 THz. As interpolated, the lowest is imaginary, at 1.46i THz, and the 0.16% of the modes that are imaginary or under 0.1 THz are left out of every sum.

The softest interpolated modes were calculated again in supercells that hold their wave vectors, which are given in the conventional cell's reciprocal axes.

| q | Atoms in the supercell | Lowest mode as interpolated (THz) | Calculated directly (THz) |
| --- | --- | --- | --- |
| (1/2, 1/2, 0) | 108 | 1.50i | 1.49i |

The mesh's modes are spread as follows, per atom of the crystal. Each mode is divided among the elements by their shares of its kinetic energy.

| Frequency (THz) | All | F | Xe | Hg |
| --- | --- | --- | --- | --- |
| 0.00 to 0.59 | 0.0197 | 0.0041 | 0.0061 | 0.0095 |
| 0.59 to 1.19 | 0.1291 | 0.0238 | 0.0492 | 0.0561 |
| 1.19 to 1.78 | 0.3549 | 0.0736 | 0.2023 | 0.0790 |
| 1.78 to 2.37 | 0.3639 | 0.0913 | 0.2013 | 0.0714 |
| 2.37 to 2.96 | 0.1965 | 0.0860 | 0.0560 | 0.0545 |
| 2.96 to 3.56 | 0.2140 | 0.1702 | 0.0193 | 0.0245 |
| 3.56 to 4.15 | 0.2224 | 0.2074 | 0.0092 | 0.0059 |
| 4.15 to 4.74 | 0.1010 | 0.0939 | 0.0025 | 0.0046 |
| 4.74 to 5.34 | 0.0754 | 0.0689 | 0.0021 | 0.0044 |
| 5.34 to 5.93 | 0.0522 | 0.0496 | 0.0003 | 0.0023 |
| 5.93 to 6.52 | 0.0778 | 0.0689 | 0.0074 | 0.0015 |
| 6.52 to 7.12 | 0.2386 | 0.2068 | 0.0305 | 0.0013 |
| 7.12 to 7.71 | 0.2293 | 0.2033 | 0.0250 | 0.0009 |
| 7.71 to 8.30 | 0.0549 | 0.0508 | 0.0036 | 0.0005 |
| 8.30 to 8.89 | 0.0033 | 0.0032 | 0.0000 | 0.0001 |
| 8.89 to 9.49 | 0.0080 | 0.0076 | 0.0000 | 0.0004 |
| 9.49 to 10.08 | 0.0107 | 0.0101 | 0.0000 | 0.0006 |
| 10.08 to 10.67 | 0.0075 | 0.0072 | 0.0000 | 0.0004 |
| 10.67 to 11.27 | 0.0109 | 0.0104 | 0.0000 | 0.0005 |
| 11.27 to 11.86 | 0.0265 | 0.0252 | 0.0002 | 0.0011 |
| 11.86 to 12.45 | 0.0231 | 0.0221 | 0.0001 | 0.0009 |
| 12.45 to 13.04 | 0.0229 | 0.0220 | 0.0002 | 0.0006 |
| 13.04 to 13.64 | 0.0231 | 0.0214 | 0.0003 | 0.0015 |
| 13.64 to 14.23 | 0.0485 | 0.0424 | 0.0028 | 0.0032 |
| 14.23 to 14.82 | 0.0577 | 0.0478 | 0.0080 | 0.0019 |
| 14.82 to 15.42 | 0.2882 | 0.2653 | 0.0214 | 0.0015 |
| 15.42 to 16.01 | 0.1019 | 0.0877 | 0.0125 | 0.0018 |
| 16.01 to 16.60 | 0.0253 | 0.0205 | 0.0043 | 0.0005 |
| 16.60 to 17.20 | 0.0071 | 0.0056 | 0.0014 | 0.0001 |
| 17.20 to 17.79 | 0.0012 | 0.0009 | 0.0003 | 0.0000 |

#### Heat capacity and entropy

With x = hν/kT, a mode adds k·x²eˣ/(eˣ − 1)² to the heat capacity, k[x/(eˣ − 1) − ln(1 − e⁻ˣ)] to the entropy, and hν/2 + kT ln(1 − e⁻ˣ) to the free energy. These are averaged over the mesh, and given per atom. The mean square frequency is 62.04 THz², which corresponds to a Debye temperature of (h/k)·√(5⟨ν²⟩/3) = 488 K.

| T (K) | Free energy (meV) | Energy (meV) | Entropy (k) | Cv (k) | Cv (J/(g K)) |
| --- | --- | --- | --- | --- | --- |
| 0 | 38.25 | 38.25 | 0.0000 | 0.0000 | 0.0000 |
| 30 | 37.99 | 38.82 | 0.3219 | 0.6147 | 0.0797 |
| 40 | 37.62 | 39.47 | 0.5345 | 0.8682 | 0.1126 |
| 50 | 37.07 | 40.31 | 0.7518 | 1.0804 | 0.1401 |
| 75 | 34.88 | 43.10 | 1.2712 | 1.4837 | 0.1924 |
| 100 | 31.63 | 46.62 | 1.7392 | 1.7693 | 0.2294 |
| 125 | 27.42 | 50.67 | 2.1583 | 1.9853 | 0.2574 |
| 150 | 22.36 | 55.14 | 2.5359 | 2.1557 | 0.2795 |
| 200 | 9.98 | 65.00 | 3.1924 | 2.4026 | 0.3115 |
| 250 | −5.01 | 75.72 | 3.7471 | 2.5640 | 0.3324 |
| 300 | −22.20 | 87.01 | 4.2247 | 2.6715 | 0.3464 |
| 350 | −41.33 | 98.69 | 4.6424 | 2.7452 | 0.3559 |
| 400 | −62.14 | 110.64 | 5.0126 | 2.7972 | 0.3627 |
| 450 | −84.46 | 122.78 | 5.3443 | 2.8350 | 0.3676 |
| 500 | −108.15 | 135.06 | 5.6445 | 2.8631 | 0.3712 |
| 600 | −159.12 | 159.91 | 6.1702 | 2.9014 | 0.3762 |
| 700 | −214.27 | 185.02 | 6.6194 | 2.9253 | 0.3793 |
| 800 | −273.04 | 210.30 | 7.0111 | 2.9412 | 0.3813 |
| 900 | −334.98 | 235.70 | 7.3582 | 2.9523 | 0.3828 |
| 1000 | −399.75 | 261.17 | 7.6697 | 2.9603 | 0.3838 |

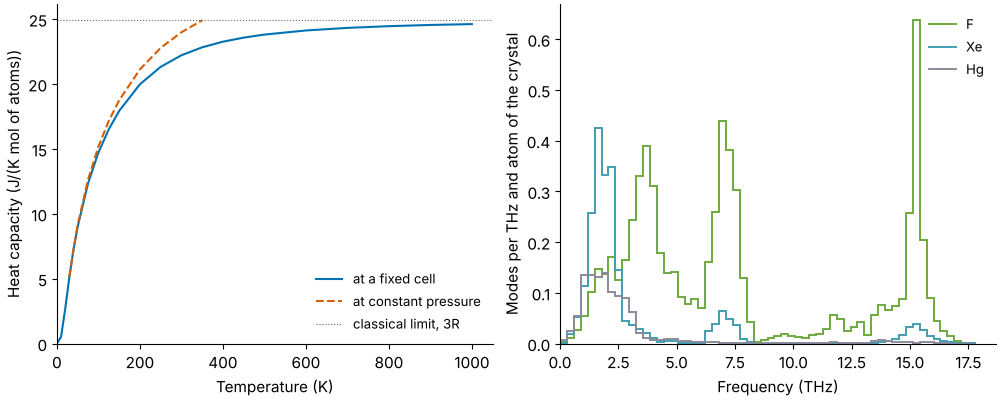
The lattice's heat capacity in S3 (left), and the density of the phonons from which it comes, divided among the elements by their shares of each mode's kinetic energy (right). The curve at constant pressure ends before the strain from warming passes 1.7% in the mean or 3% in one direction.

#### Stiffness

The cell was strained by ±0.6% in each of the six Voigt directions, with shears as engineering strains, and its atoms were relaxed each time. x, y and z are the Cartesian axes in which the conventional cell's unit vectors are a = (1.000, 0.000, 0.000), b = (−0.001, 1.000, 0.000), c = (−0.013, −0.012, 1.000). Stresses are in GPa, and positive in tension.

| Strain | xx | yy | zz | yz | xz | xy | Energy (meV/atom) | Largest shift (Å) |
| --- | --- | --- | --- | --- | --- | --- | --- | --- |
| +xx | 0.150 | 0.080 | 0.071 | 0.000 | −0.005 | 0.000 | 0.048 | 0.024 |
| −xx | −0.165 | −0.085 | −0.075 | 0.000 | 0.006 | −0.001 | 0.052 | 0.022 |
| +yy | 0.081 | 0.129 | 0.074 | −0.003 | −0.005 | 0.001 | 0.040 | 0.031 |
| −yy | −0.084 | −0.129 | −0.077 | 0.004 | 0.006 | −0.001 | 0.044 | 0.036 |
| +zz | 0.068 | 0.071 | 0.361 | 0.001 | 0.002 | 0.001 | 0.120 | 0.027 |
| −zz | −0.078 | −0.079 | −0.385 | 0.000 | −0.002 | −0.001 | 0.126 | 0.026 |
| +yz | −0.001 | −0.005 | −0.001 | 0.080 | 0.000 | −0.001 | 0.024 | 0.014 |
| −yz | −0.001 | 0.003 | −0.002 | −0.080 | 0.000 | 0.001 | 0.023 | 0.015 |
| +xz | −0.005 | −0.007 | 0.000 | 0.000 | 0.074 | 0.000 | 0.025 | 0.031 |
| −xz | 0.005 | 0.004 | −0.004 | 0.000 | −0.074 | 0.000 | 0.025 | 0.032 |
| +xy | −0.001 | −0.001 | −0.001 | −0.001 | 0.000 | 0.096 | 0.029 | 0.008 |
| −xy | −0.002 | −0.003 | −0.002 | 0.001 | 0.000 | −0.096 | 0.029 | 0.008 |

Each column of the stiffness is the difference between two such stresses over 0.012. So C₁₁ = (0.150 − (−0.165))/0.012 = 26.2 GPa. Making the matrix symmetric and giving it the relaxed structure's symmetry changes no entry by more than 0.1 GPa.

| C (GPa) | xx | yy | zz | yz | xz | xy |
| --- | --- | --- | --- | --- | --- | --- |
| xx | 26.2 | 13.8 | 12.2 | 0.0 | −0.9 | 0.1 |
| yy | 13.8 | 21.5 | 12.5 | −0.6 | −0.9 | 0.1 |
| zz | 12.2 | 12.5 | 62.2 | 0.1 | 0.3 | 0.1 |
| yz | 0.0 | −0.6 | 0.1 | 13.3 | 0.0 | −0.2 |
| xz | −0.9 | −0.9 | 0.3 | 0.0 | 12.4 | 0.0 |
| xy | 0.1 | 0.1 | 0.1 | −0.2 | 0.0 | 16.0 |

Its least eigenvalue is 9.7 GPa, so it resists every strain. Its inverse is the compliance S, and one over the sum of S's upper left nine entries is the static bulk modulus under even pressure, 17.8 GPa.

#### Grüneisen parameters

The force constants were calculated again in each of the twelve strained cells. A mode with eigenvector e and angular frequency ω then has γᵢ = −⟨e|∂D/∂εᵢ|e⟩/(2ω²) = −∂ln ω/∂εᵢ, where D is the dynamical matrix, and its volume parameter is the mean of γ along x, y and z. The optical modes at Γ are these. Modes within 0.005 THz share their mean. No separate long-range electric term is added to the phonons, so the splitting of longitudinal from transverse optical modes is missing at Γ and rough near it.

| Mode | THz | Mostly | γ xx | γ yy | γ zz | γ volume |
| --- | --- | --- | --- | --- | --- | --- |
| 4 | 0.23 | Xe 45% | 1.19 | 3.70 | 3.72 | 2.87 |
| 5 | 0.24 | Xe 45% | 1.89 | 0.43 | 2.70 | 1.67 |
| 6 | 0.28 | Xe 63% | 0.93 | 0.51 | 1.14 | 0.86 |
| 7 | 0.29 | Xe 70% | −0.15 | 2.17 | 3.42 | 1.81 |
| 8 | 0.50 | Xe 47% | 1.37 | 0.02 | 1.68 | 1.02 |
| 9 | 0.52 | Xe 48% | 0.99 | 0.58 | 2.83 | 1.47 |
| 10 | 0.52 | Xe 47% | 0.99 | 0.58 | 2.83 | 1.47 |
| 11 | 0.54 | Xe 50% | −0.26 | 1.34 | 1.65 | 0.91 |
| 12 | 0.55 | Xe 61% | 2.33 | 1.37 | 3.29 | 2.33 |
| 13 | 0.61 | Xe 65% | 1.88 | 2.74 | 7.23 | 3.95 |
| 14 | 0.76 | Xe 52% | 0.77 | 2.23 | 3.59 | 2.20 |
| 15 | 0.79 | Xe 56% | 2.35 | 1.10 | 3.83 | 2.43 |
| 16 | 0.82 | Xe 41% | 1.27 | −0.16 | 2.37 | 1.16 |
| 17 | 0.84 | Xe 57% | 0.17 | 1.35 | 2.79 | 1.43 |
| 18 | 1.03 | Xe 47% | 1.86 | 0.48 | 3.46 | 1.93 |
| 19 | 1.05 | Hg 45% | −0.65 | 0.09 | 2.62 | 0.68 |
| 20 | 1.07 | Xe 60% | 1.11 | 2.10 | 3.88 | 2.37 |
| 21 | 1.09 | Xe 45% | 1.98 | 1.76 | 5.11 | 2.95 |
| 22 | 1.11 | Xe 60% | 1.16 | 2.14 | 4.08 | 2.46 |
| 23 | 1.13 | Xe 58% | 1.92 | 1.66 | 3.60 | 2.39 |
| 24 | 1.31 | Xe 55% | 0.87 | 2.32 | 3.65 | 2.28 |
| 25 | 1.35 | Xe 54% | 2.06 | 1.01 | 3.32 | 2.13 |
| 26 | 1.36 | Hg 45% | 1.35 | 0.92 | 2.56 | 1.61 |
| 27 | 1.40 | Xe 50% | 0.67 | 1.89 | 2.86 | 1.81 |
| 28 | 1.52 | Xe 49% | 1.59 | 1.46 | 4.11 | 2.39 |
| 29 | 1.57 | Xe 57% | 1.70 | 1.65 | 3.89 | 2.41 |
| 30 | 1.58 | Hg 47% | 0.01 | 1.26 | 2.51 | 1.26 |
| 31 | 1.62 | Xe 44% | 1.16 | 1.33 | 3.69 | 2.06 |
| 32 | 1.65 | Xe 56% | 1.21 | 2.32 | 3.37 | 2.30 |
| 33 | 1.67 | Xe 44% | 1.75 | 1.34 | 3.00 | 2.03 |
| 34 | 1.79 | Hg 40% | 1.07 | 1.65 | 2.90 | 1.87 |
| 35 | 1.82 | Xe 50% | 1.00 | 1.96 | 3.27 | 2.08 |
| 36 | 1.87 | Xe 45% | 2.16 | 1.12 | 2.96 | 2.08 |
| 37 | 1.90 | Xe 44% | 1.22 | 1.81 | 2.61 | 1.88 |
| 38 | 1.93 | Hg 56% | 1.09 | 0.59 | 2.57 | 1.42 |
| 39 | 1.98 | Hg 46% | 1.65 | 1.20 | 2.57 | 1.81 |
| 40 | 2.03 | Xe 55% | 1.40 | 1.72 | 3.14 | 2.09 |
| 41 | 2.04 | Xe 54% | 1.42 | 2.19 | 3.08 | 2.23 |
| 42 | 2.08 | Xe 68% | 2.08 | 2.03 | 3.24 | 2.45 |
| 43 | 2.11 | Xe 62% | 1.38 | 2.04 | 2.53 | 1.99 |
| 44 | 2.18 | Xe 37% | 1.54 | 0.16 | 1.62 | 1.11 |
| 45 | 2.20 | Xe 73% | 2.40 | 1.89 | 2.74 | 2.34 |
| 46 | 2.25 | Xe 47% | 1.33 | 1.36 | 2.77 | 1.82 |
| 47 | 2.32 | F 42% | 2.07 | 0.54 | 1.98 | 1.53 |
| 48 | 2.35 | Xe 43% | 2.23 | 1.48 | 2.85 | 2.19 |
| 49 | 2.38 | Hg 48% | 1.61 | −1.37 | 0.37 | 0.20 |
| 50 | 2.49 | Xe 58% | 1.85 | 1.40 | 2.84 | 2.03 |
| 51 | 2.58 | F 90% | 1.57 | 3.31 | 3.14 | 2.67 |
| 52 | 2.61 | Xe 55% | 2.28 | 2.09 | 3.03 | 2.46 |
| 53 | 2.64 | F 48% | 2.09 | 1.43 | 2.92 | 2.15 |
| 54 | 2.71 | F 56% | 1.78 | 2.92 | 2.84 | 2.51 |
| 55 | 2.71 | F 58% | 1.97 | 2.63 | 2.87 | 2.49 |
| 56 | 2.75 | F 79% | 2.76 | 1.86 | 2.94 | 2.52 |
| 57 | 2.77 | Xe 73% | 2.21 | 2.42 | 3.11 | 2.58 |
| 58 | 2.83 | F 77% | 1.50 | 3.43 | 2.04 | 2.32 |
| 59 | 2.88 | F 55% | 2.07 | 1.25 | 2.05 | 1.79 |
| 60 | 2.89 | F 66% | 1.82 | 1.78 | 2.04 | 1.88 |
| 61 | 2.96 | F 72% | 1.54 | 3.11 | 1.74 | 2.13 |
| 62 | 3.02 | F 63% | 0.57 | 2.31 | 1.58 | 1.49 |
| 63 | 3.05 | F 75% | 2.54 | 2.01 | 2.03 | 2.19 |
| 64 | 3.10 | F 59% | 1.03 | 3.06 | 1.41 | 1.83 |
| 65 | 3.15 | F 69% | 1.30 | 2.04 | 1.75 | 1.70 |
| 66 | 3.18 | F 68% | 1.16 | 2.08 | 0.93 | 1.39 |
| 67 | 3.21 | F 78% | 2.71 | 1.95 | 1.69 | 2.12 |
| 68 | 3.29 | F 80% | 1.59 | 2.82 | 0.69 | 1.70 |
| 69 | 3.37 | F 80% | 2.61 | 1.83 | 1.25 | 1.90 |
| 70 | 3.44 | F 84% | 1.55 | 2.88 | 0.29 | 1.57 |
| 71 | 3.50 | F 80% | −0.79 | −0.77 | 1.22 | −0.11 |
| 72 | 3.53 | F 85% | 1.24 | 0.93 | 0.93 | 1.03 |
| 73 | 3.61 | F 88% | 1.59 | 3.20 | −0.34 | 1.48 |
| 74 | 3.63 | F 87% | 2.26 | 1.64 | 0.57 | 1.49 |
| 75 | 3.73 | F 94% | 3.44 | 1.02 | 2.13 | 2.20 |
| 76 | 3.77 | F 92% | 1.61 | 3.27 | −0.83 | 1.35 |
| 77 | 3.78 | F 88% | 2.70 | 1.93 | 0.02 | 1.55 |
| 78 | 3.92 | F 95% | 1.66 | 3.39 | −1.34 | 1.24 |
| 79 | 3.94 | F 90% | 2.67 | 2.02 | −0.53 | 1.39 |
| 80 | 4.03 | F 98% | 1.76 | 3.51 | −1.67 | 1.20 |
| 81 | 4.09 | F 90% | 1.86 | 1.66 | 0.12 | 1.21 |
| 82 | 4.15 | F 92% | 1.81 | 1.45 | −0.20 | 1.02 |
| 83 | 4.24 | F 98% | 3.13 | 2.06 | −1.54 | 1.22 |
| 84 | 4.30 | F 98% | 1.29 | 1.26 | 0.46 | 1.00 |
| 85 | 4.36 | F 97% | 1.77 | 1.82 | 1.36 | 1.65 |
| 86 | 4.48 | F 95% | 1.92 | 1.66 | −0.20 | 1.13 |
| 87 | 4.50 | F 93% | −0.72 | 2.33 | 1.68 | 1.09 |
| 88 | 4.55 | F 89% | −0.84 | 2.36 | 1.89 | 1.14 |
| 89 | 4.64 | F 91% | 0.89 | 2.70 | −0.52 | 1.02 |
| 90 | 4.70 | F 87% | −0.52 | 1.58 | 1.75 | 0.93 |
| 91 | 5.03 | F 90% | 1.68 | 0.99 | −0.08 | 0.86 |
| 92 | 5.40 | F 88% | 0.21 | 0.21 | 1.13 | 0.52 |
| 93 | 6.03 | F 95% | 1.56 | 0.97 | 1.22 | 1.25 |
| 94 | 6.14 | F 92% | 1.99 | 0.75 | −0.09 | 0.88 |
| 95 | 6.29 | F 78% | 0.21 | 0.23 | 0.46 | 0.30 |
| 96 | 6.31 | F 78% | 0.29 | 0.18 | 0.43 | 0.30 |
| 97 | 6.36 | F 83% | 0.37 | 0.61 | 0.34 | 0.44 |
| 98 | 6.37 | F 92% | 1.06 | 1.31 | 0.79 | 1.05 |
| 99 | 6.40 | F 81% | 0.46 | 0.34 | 0.31 | 0.37 |
| 100 | 6.45 | F 98% | 1.51 | 1.80 | 0.78 | 1.36 |
| 101 | 6.48 | F 82% | 0.25 | 0.54 | 0.19 | 0.33 |
| 102 | 6.53 | F 87% | 0.83 | 0.56 | 0.24 | 0.54 |
| 103 | 6.59 | F 90% | 1.06 | 0.76 | 0.33 | 0.72 |
| 104 | 6.63 | F 84% | 0.32 | 0.65 | 0.07 | 0.35 |
| 105 | 6.72 | F 86% | 0.71 | 0.46 | 0.10 | 0.42 |
| 106 | 6.77 | F 86% | 0.32 | 0.78 | 0.01 | 0.37 |
| 107 | 6.87 | F 87% | 0.83 | 0.58 | 0.03 | 0.48 |
| 108 | 6.91 | F 90% | 0.99 | 1.16 | 0.19 | 0.78 |
| 109 | 6.93 | F 91% | 1.29 | 1.31 | 0.26 | 0.95 |
| 110 | 7.03 | F 88% | 0.78 | 0.49 | −0.11 | 0.38 |
| 111 | 7.05 | F 92% | 1.09 | 1.38 | 0.47 | 0.98 |
| 112 | 7.06 | F 94% | 1.09 | 1.38 | 0.47 | 0.98 |
| 113 | 7.16 | F 89% | 0.41 | 0.86 | −0.19 | 0.36 |
| 114 | 7.17 | F 89% | 0.78 | 0.50 | −0.13 | 0.38 |
| 115 | 7.26 | F 90% | 0.43 | 1.03 | −0.11 | 0.45 |
| 116 | 7.29 | F 96% | 0.72 | 1.27 | 0.64 | 0.88 |
| 117 | 7.29 | F 90% | 0.89 | 0.57 | −0.21 | 0.42 |
| 118 | 7.34 | F 90% | 0.43 | 0.96 | −0.24 | 0.38 |
| 119 | 7.38 | F 90% | 0.41 | 0.98 | −0.32 | 0.36 |
| 120 | 7.39 | F 90% | 0.92 | 0.56 | −0.24 | 0.41 |
| 121 | 7.47 | F 90% | 0.91 | 0.49 | −0.29 | 0.37 |
| 122 | 7.52 | F 90% | 0.92 | 0.53 | −0.29 | 0.38 |
| 123 | 7.59 | F 96% | 0.77 | 1.36 | 0.37 | 0.83 |
| 124 | 7.67 | F 95% | 0.68 | 1.41 | 0.41 | 0.83 |
| 125 | 7.94 | F 98% | 0.49 | −0.62 | 0.45 | 0.11 |
| 126 | 8.02 | F 96% | 0.77 | −0.15 | 0.43 | 0.35 |
| 127 | 8.08 | F 99% | 1.06 | 0.85 | 0.71 | 0.87 |
| 128 | 8.74 | F 99% | −1.28 | −3.65 | −0.27 | −1.73 |
| 129 | 9.55 | F 95% | −1.35 | −3.31 | −0.33 | −1.66 |
| 130 | 10.56 | F 93% | −1.81 | −3.64 | −0.69 | −2.05 |
| 131 | 11.87 | F 90% | −1.70 | −2.83 | −0.69 | −1.74 |
| 132 | 12.05 | F 92% | −0.94 | −1.79 | −0.21 | −0.98 |
| 133 | 13.78 | F 96% | −1.27 | −1.92 | −0.10 | −1.09 |
| 134 | 13.93 | F 90% | −0.90 | −1.27 | −0.36 | −0.84 |
| 135 | 14.32 | F 90% | −0.63 | 0.34 | 0.15 | −0.05 |
| 136 | 14.60 | F 89% | −0.98 | −1.45 | −0.24 | −0.89 |
| 137 | 14.96 | F 91% | −0.98 | −1.50 | −0.27 | −0.92 |
| 138 | 15.10 | F 100% | 0.10 | 0.08 | 0.47 | 0.22 |
| 139 | 15.10 | F 100% | 0.10 | 0.08 | 0.47 | 0.22 |
| 140 | 15.11 | F 100% | 0.10 | 0.11 | 0.48 | 0.23 |
| 141 | 15.12 | F 100% | 0.10 | 0.10 | 0.46 | 0.22 |
| 142 | 15.13 | F 99% | 0.12 | 0.12 | 0.39 | 0.21 |
| 143 | 15.16 | F 98% | 0.10 | 0.10 | 0.36 | 0.19 |
| 144 | 15.22 | F 97% | 0.11 | 0.09 | 0.36 | 0.18 |
| 145 | 15.29 | F 97% | 0.06 | 0.03 | 0.30 | 0.13 |
| 146 | 15.37 | F 95% | −0.05 | −0.15 | 0.20 | 0.00 |
| 147 | 15.44 | F 95% | −0.07 | −0.14 | 0.19 | −0.01 |
| 148 | 15.54 | F 95% | 0.03 | 0.01 | 0.31 | 0.12 |
| 149 | 15.68 | F 93% | 0.06 | 0.18 | 0.29 | 0.18 |
| 150 | 15.87 | F 83% | −0.14 | −0.23 | 0.04 | −0.11 |
| 151 | 16.06 | F 83% | −0.03 | −0.02 | 0.15 | 0.03 |
| 152 | 16.17 | F 81% | −0.31 | −0.42 | −0.05 | −0.26 |
| 153 | 16.34 | F 81% | −0.16 | −0.21 | 0.08 | −0.10 |
| 154 | 16.51 | F 81% | 0.00 | 0.05 | 0.19 | 0.08 |
| 155 | 16.72 | F 80% | 0.00 | 0.07 | 0.25 | 0.10 |
| 156 | 16.92 | F 79% | 0.02 | 0.09 | 0.28 | 0.13 |
| 157 | 17.07 | F 79% | 0.01 | 0.07 | 0.31 | 0.13 |
| 158 | 17.22 | F 79% | 0.01 | 0.05 | 0.31 | 0.13 |
| 159 | 17.32 | F 78% | 0.07 | 0.01 | 0.27 | 0.12 |
| 160 | 17.46 | F 78% | 0.08 | 0.01 | 0.27 | 0.12 |
| 161 | 17.71 | F 78% | 0.08 | 0.16 | 0.20 | 0.15 |
| 162 | 17.97 | F 78% | 0.14 | 0.08 | 0.21 | 0.14 |

Over the whole mesh, with the branches numbered by frequency at each wave vector:

| Branch | Range (THz) | Mean γ | Its standard deviation | Heat capacity at 300 K (k) | Mostly |
| --- | --- | --- | --- | --- | --- |
| 1 | 1.46i to 1.01 | 8.88 | 24.55 | 0.765 | Hg 65% |
| 2 | 0.20i to 1.16 | 6.39 | 8.47 | 0.979 | Hg 67% |
| 3 | 0.15 to 1.21 | 3.21 | 2.16 | 0.998 | Hg 61% |
| 4 | 0.22 to 1.28 | 2.58 | 1.21 | 0.998 | Hg 53% |
| 5 | 0.32 to 1.47 | 2.30 | 0.88 | 0.998 | Hg 48% |
| 6 | 0.35 to 1.48 | 2.14 | 0.80 | 0.997 | Hg 42% |
| 7 | 0.37 to 1.51 | 1.98 | 0.55 | 0.997 | Xe 51% |
| 8 | 0.47 to 1.53 | 2.02 | 0.52 | 0.997 | Xe 51% |
| 9 | 0.49 to 1.58 | 2.01 | 0.39 | 0.997 | Xe 56% |
| 10 | 0.52 to 1.58 | 2.06 | 0.36 | 0.997 | Xe 59% |
| 11 | 0.60 to 1.59 | 2.05 | 0.36 | 0.997 | Xe 58% |
| 12 | 0.62 to 1.60 | 2.04 | 0.30 | 0.996 | Xe 57% |
| 13 | 0.70 to 1.61 | 2.15 | 0.38 | 0.996 | Xe 57% |
| 14 | 0.74 to 1.63 | 2.07 | 0.35 | 0.996 | Xe 57% |
| 15 | 0.76 to 1.64 | 2.10 | 0.31 | 0.996 | Xe 59% |
| 16 | 0.88 to 1.66 | 2.10 | 0.29 | 0.996 | Xe 61% |
| 17 | 0.89 to 1.66 | 2.07 | 0.30 | 0.995 | Xe 61% |
| 18 | 0.98 to 1.66 | 2.12 | 0.29 | 0.995 | Xe 61% |
| 19 | 1.01 to 1.67 | 2.12 | 0.29 | 0.995 | Xe 61% |
| 20 | 1.03 to 1.68 | 2.14 | 0.32 | 0.995 | Xe 59% |
| 21 | 1.14 to 1.70 | 2.18 | 0.28 | 0.995 | Xe 59% |
| 22 | 1.17 to 1.73 | 2.20 | 0.33 | 0.994 | Xe 62% |
| 23 | 1.23 to 1.75 | 2.24 | 0.32 | 0.994 | Xe 60% |
| 24 | 1.29 to 1.78 | 2.19 | 0.29 | 0.994 | Xe 59% |
| 25 | 1.32 to 1.81 | 2.20 | 0.28 | 0.994 | Xe 59% |
| 26 | 1.41 to 1.83 | 2.25 | 0.28 | 0.994 | Xe 61% |
| 27 | 1.43 to 1.85 | 2.19 | 0.30 | 0.994 | Xe 57% |
| 28 | 1.47 to 1.88 | 2.21 | 0.29 | 0.993 | Xe 56% |
| 29 | 1.54 to 1.92 | 2.27 | 0.30 | 0.993 | Xe 55% |
| 30 | 1.56 to 1.97 | 2.24 | 0.29 | 0.993 | Xe 52% |
| 31 | 1.64 to 2.02 | 2.24 | 0.32 | 0.993 | Xe 52% |
| 32 | 1.69 to 2.06 | 2.32 | 0.26 | 0.992 | Xe 54% |
| 33 | 1.70 to 2.08 | 2.34 | 0.34 | 0.992 | Xe 53% |
| 34 | 1.78 to 2.11 | 2.37 | 0.34 | 0.992 | Xe 54% |
| 35 | 1.81 to 2.14 | 2.41 | 0.37 | 0.992 | Xe 53% |
| 36 | 1.85 to 2.15 | 2.27 | 0.46 | 0.991 | Xe 47% |
| 37 | 1.90 to 2.29 | 2.54 | 0.32 | 0.991 | Xe 56% |
| 38 | 1.93 to 2.35 | 2.63 | 0.34 | 0.991 | Xe 60% |
| 39 | 1.95 to 2.37 | 2.62 | 0.38 | 0.990 | Xe 59% |
| 40 | 2.01 to 2.37 | 2.64 | 0.42 | 0.990 | Xe 59% |
| 41 | 2.05 to 2.40 | 2.71 | 0.27 | 0.990 | Xe 59% |
| 42 | 2.08 to 2.42 | 2.67 | 0.36 | 0.990 | Xe 55% |
| 43 | 2.11 to 2.43 | 2.69 | 0.39 | 0.989 | Xe 56% |
| 44 | 2.14 to 2.44 | 2.69 | 0.37 | 0.989 | Xe 56% |
| 45 | 2.19 to 2.45 | 2.73 | 0.37 | 0.989 | Xe 58% |
| 46 | 2.22 to 2.48 | 2.74 | 0.41 | 0.989 | Xe 59% |
| 47 | 2.26 to 2.48 | 2.71 | 0.41 | 0.988 | Xe 56% |
| 48 | 2.29 to 2.51 | 2.69 | 0.43 | 0.988 | Xe 50% |
| 49 | 2.32 to 2.52 | 2.56 | 0.52 | 0.988 | Xe 49% |
| 50 | 2.34 to 2.57 | 2.29 | 0.42 | 0.987 | Xe 40% |
| 51 | 2.36 to 2.71 | 2.25 | 0.46 | 0.987 | Hg 35% |
| 52 | 2.41 to 2.81 | 2.05 | 0.45 | 0.986 | F 42% |
| 53 | 2.52 to 3.03 | 1.88 | 0.51 | 0.985 | F 44% |
| 54 | 2.57 to 3.05 | 1.92 | 0.41 | 0.984 | F 46% |
| 55 | 2.61 to 3.16 | 2.02 | 0.47 | 0.983 | F 60% |
| 56 | 2.65 to 3.23 | 1.91 | 0.36 | 0.983 | F 61% |
| 57 | 2.69 to 3.43 | 1.94 | 0.33 | 0.982 | F 64% |
| 58 | 2.73 to 3.46 | 1.91 | 0.30 | 0.981 | F 63% |
| 59 | 2.79 to 3.47 | 1.94 | 0.26 | 0.981 | F 67% |
| 60 | 2.82 to 3.51 | 1.95 | 0.30 | 0.980 | F 73% |
| 61 | 2.86 to 3.54 | 1.93 | 0.32 | 0.979 | F 75% |
| 62 | 2.89 to 3.56 | 1.96 | 0.21 | 0.979 | F 78% |
| 63 | 2.92 to 3.57 | 1.93 | 0.24 | 0.978 | F 80% |
| 64 | 2.98 to 3.58 | 1.92 | 0.23 | 0.977 | F 82% |
| 65 | 3.03 to 3.59 | 1.91 | 0.27 | 0.977 | F 84% |
| 66 | 3.07 to 3.59 | 1.85 | 0.23 | 0.976 | F 85% |
| 67 | 3.15 to 3.62 | 1.81 | 0.20 | 0.976 | F 85% |
| 68 | 3.19 to 3.66 | 1.77 | 0.20 | 0.975 | F 86% |
| 69 | 3.22 to 3.68 | 1.71 | 0.16 | 0.974 | F 86% |
| 70 | 3.29 to 3.71 | 1.66 | 0.21 | 0.974 | F 87% |
| 71 | 3.36 to 3.78 | 1.64 | 0.17 | 0.973 | F 88% |
| 72 | 3.39 to 3.82 | 1.56 | 0.27 | 0.972 | F 89% |
| 73 | 3.46 to 3.89 | 1.51 | 0.22 | 0.971 | F 90% |
| 74 | 3.59 to 3.90 | 1.49 | 0.16 | 0.971 | F 92% |
| 75 | 3.65 to 3.91 | 1.49 | 0.14 | 0.970 | F 92% |
| 76 | 3.72 to 3.93 | 1.44 | 0.11 | 0.969 | F 93% |
| 77 | 3.73 to 3.98 | 1.42 | 0.12 | 0.969 | F 93% |
| 78 | 3.77 to 4.05 | 1.37 | 0.13 | 0.968 | F 94% |
| 79 | 3.84 to 4.10 | 1.33 | 0.14 | 0.967 | F 94% |
| 80 | 3.90 to 4.16 | 1.22 | 0.36 | 0.966 | F 94% |
| 81 | 3.92 to 4.19 | 1.27 | 0.18 | 0.965 | F 95% |
| 82 | 3.99 to 4.25 | 1.33 | 0.36 | 0.964 | F 95% |
| 83 | 4.14 to 4.39 | 1.41 | 0.56 | 0.963 | F 94% |
| 84 | 4.15 to 4.55 | 1.17 | 0.31 | 0.961 | F 94% |
| 85 | 4.34 to 4.67 | 1.24 | 0.39 | 0.958 | F 92% |
| 86 | 4.48 to 4.81 | 1.12 | 0.42 | 0.956 | F 92% |
| 87 | 4.54 to 5.04 | 1.11 | 0.30 | 0.953 | F 91% |
| 88 | 4.63 to 5.57 | 1.02 | 0.28 | 0.950 | F 91% |
| 89 | 4.65 to 5.60 | 1.08 | 0.22 | 0.948 | F 91% |
| 90 | 4.81 to 5.75 | 1.00 | 0.28 | 0.946 | F 92% |
| 91 | 4.88 to 5.87 | 0.85 | 0.37 | 0.943 | F 92% |
| 92 | 4.99 to 5.90 | 0.83 | 0.39 | 0.938 | F 94% |
| 93 | 5.12 to 6.08 | 0.80 | 0.48 | 0.933 | F 95% |
| 94 | 5.20 to 6.26 | 0.85 | 0.34 | 0.929 | F 96% |
| 95 | 5.37 to 6.44 | 0.89 | 0.30 | 0.924 | F 94% |
| 96 | 5.45 to 6.53 | 0.86 | 0.35 | 0.921 | F 91% |
| 97 | 6.25 to 6.65 | 0.59 | 0.34 | 0.916 | F 84% |
| 98 | 6.27 to 6.75 | 0.55 | 0.36 | 0.915 | F 84% |
| 99 | 6.39 to 6.79 | 0.50 | 0.30 | 0.913 | F 84% |
| 100 | 6.40 to 6.80 | 0.60 | 0.33 | 0.911 | F 86% |
| 101 | 6.50 to 6.86 | 0.52 | 0.24 | 0.909 | F 86% |
| 102 | 6.54 to 6.91 | 0.58 | 0.27 | 0.908 | F 87% |
| 103 | 6.59 to 6.97 | 0.57 | 0.25 | 0.907 | F 87% |
| 104 | 6.64 to 6.98 | 0.45 | 0.15 | 0.906 | F 85% |
| 105 | 6.72 to 7.00 | 0.44 | 0.15 | 0.905 | F 85% |
| 106 | 6.78 to 7.00 | 0.55 | 0.22 | 0.904 | F 87% |
| 107 | 6.86 to 7.03 | 0.53 | 0.21 | 0.903 | F 87% |
| 108 | 6.89 to 7.05 | 0.48 | 0.16 | 0.902 | F 87% |
| 109 | 6.91 to 7.20 | 0.56 | 0.25 | 0.901 | F 88% |
| 110 | 6.95 to 7.25 | 0.57 | 0.21 | 0.899 | F 89% |
| 111 | 6.98 to 7.35 | 0.62 | 0.29 | 0.898 | F 89% |
| 112 | 7.05 to 7.37 | 0.61 | 0.25 | 0.897 | F 89% |
| 113 | 7.07 to 7.43 | 0.63 | 0.34 | 0.896 | F 89% |
| 114 | 7.08 to 7.45 | 0.61 | 0.30 | 0.895 | F 89% |
| 115 | 7.12 to 7.50 | 0.63 | 0.26 | 0.894 | F 89% |
| 116 | 7.13 to 7.53 | 0.58 | 0.22 | 0.893 | F 89% |
| 117 | 7.21 to 7.59 | 0.52 | 0.14 | 0.892 | F 88% |
| 118 | 7.23 to 7.63 | 0.49 | 0.13 | 0.891 | F 88% |
| 119 | 7.29 to 7.71 | 0.48 | 0.11 | 0.889 | F 88% |
| 120 | 7.31 to 7.73 | 0.46 | 0.11 | 0.888 | F 88% |
| 121 | 7.37 to 7.79 | 0.45 | 0.10 | 0.887 | F 88% |
| 122 | 7.41 to 7.80 | 0.45 | 0.12 | 0.886 | F 88% |
| 123 | 7.44 to 7.85 | 0.55 | 0.22 | 0.885 | F 89% |
| 124 | 7.52 to 7.85 | 0.68 | 0.28 | 0.883 | F 92% |
| 125 | 7.75 to 8.01 | 0.93 | 0.27 | 0.877 | F 94% |
| 126 | 7.91 to 8.27 | 0.89 | 0.33 | 0.872 | F 93% |
| 127 | 8.09 to 10.30 | −0.53 | 0.39 | 0.832 | F 94% |
| 128 | 8.77 to 11.98 | −1.26 | 0.36 | 0.784 | F 96% |
| 129 | 9.58 to 12.14 | −1.01 | 0.43 | 0.770 | F 96% |
| 130 | 10.61 to 12.65 | −1.14 | 0.36 | 0.753 | F 95% |
| 131 | 11.69 to 12.78 | −1.00 | 0.37 | 0.736 | F 95% |
| 132 | 11.89 to 13.04 | −1.00 | 0.27 | 0.719 | F 96% |
| 133 | 12.73 to 13.77 | −0.85 | 0.11 | 0.693 | F 96% |
| 134 | 13.43 to 14.04 | −1.30 | 0.17 | 0.682 | F 88% |
| 135 | 13.59 to 14.32 | −0.55 | 0.56 | 0.671 | F 87% |
| 136 | 13.79 to 14.68 | −0.78 | 0.41 | 0.664 | F 87% |
| 137 | 13.86 to 14.93 | −0.75 | 0.38 | 0.660 | F 87% |
| 138 | 14.31 to 15.08 | −0.32 | 0.30 | 0.648 | F 83% |
| 139 | 14.56 to 15.10 | −0.05 | 0.13 | 0.641 | F 82% |
| 140 | 14.71 to 15.11 | 0.03 | 0.11 | 0.636 | F 86% |
| 141 | 14.75 to 15.12 | 0.08 | 0.10 | 0.633 | F 88% |
| 142 | 14.79 to 15.13 | 0.12 | 0.08 | 0.631 | F 89% |
| 143 | 14.86 to 15.15 | 0.13 | 0.08 | 0.630 | F 90% |
| 144 | 14.95 to 15.23 | 0.14 | 0.06 | 0.629 | F 90% |
| 145 | 14.98 to 15.28 | 0.14 | 0.07 | 0.628 | F 92% |
| 146 | 15.08 to 15.35 | 0.16 | 0.05 | 0.627 | F 94% |
| 147 | 15.09 to 15.44 | 0.15 | 0.07 | 0.626 | F 94% |
| 148 | 15.14 to 15.54 | 0.16 | 0.07 | 0.625 | F 96% |
| 149 | 15.15 to 15.66 | 0.17 | 0.06 | 0.624 | F 95% |
| 150 | 15.16 to 15.76 | 0.17 | 0.07 | 0.623 | F 95% |
| 151 | 15.17 to 15.95 | 0.17 | 0.09 | 0.621 | F 94% |
| 152 | 15.19 to 16.09 | 0.17 | 0.08 | 0.619 | F 92% |
| 153 | 15.22 to 16.27 | 0.15 | 0.06 | 0.617 | F 88% |
| 154 | 15.25 to 16.47 | 0.18 | 0.07 | 0.614 | F 90% |
| 155 | 15.26 to 16.71 | 0.19 | 0.05 | 0.613 | F 90% |
| 156 | 15.26 to 16.86 | 0.17 | 0.05 | 0.610 | F 88% |
| 157 | 15.28 to 16.95 | 0.17 | 0.02 | 0.609 | F 84% |
| 158 | 15.29 to 17.02 | 0.15 | 0.03 | 0.607 | F 83% |
| 159 | 15.33 to 17.22 | 0.17 | 0.02 | 0.605 | F 82% |
| 160 | 15.41 to 17.30 | 0.18 | 0.05 | 0.603 | F 85% |
| 161 | 15.46 to 17.56 | 0.19 | 0.03 | 0.601 | F 86% |
| 162 | 15.64 to 17.79 | −0.16 | 0.15 | 0.594 | F 86% |

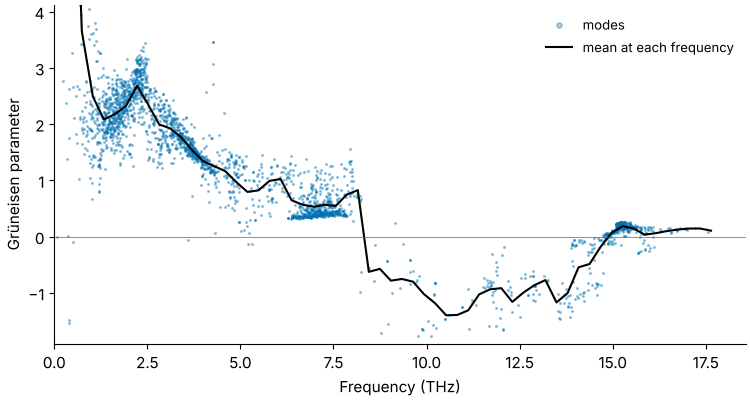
The volume Grüneisen parameters of 2,500 modes of S3 picked at random from the mesh, of which 20 lie outside the plot. A positive one softens as the crystal swells. Modes with a negative one hold 7.1% of the heat capacity at 300 K.

#### Expansion to first order

Warming at a fixed cell builds up a thermal pressure, positive in compression, whose slope with temperature is Σ c·γᵢ/V over the modes, where c is a mode's heat capacity. Letting the cell yield turns that into α = S·Σ c·γ/V. At 300 K, Cv = 2.6715 k per atom and V = 18.121 Å³ per atom, so Cv/V = 2.0355 MPa/K.

| Direction | γ, weighted by heat capacity | Thermal pressure's slope (MPa/K) | α (10⁻⁶/K) |
| --- | --- | --- | --- |
| xx | 1.727 | 3.515 | 96.96 |
| yy | 1.389 | 2.828 | 67.66 |
| zz | 1.122 | 2.283 | 4.09 |
| yz | 0.027 | 0.055 | 7.06 |
| xz | −0.022 | −0.044 | 8.28 |
| xy | 0.002 | 0.005 | −0.70 |

The first three add up to a volume coefficient of 168.7×10⁻⁶/K, and the shears are engineering strains. The tensor's principal values are 3.7, 67.9, 97.1×10⁻⁶/K. Zero-point motion alone swells the static cell by 0.94% in volume. The heat capacity at constant pressure adds T·V·α·C·α, which is 0.2132 k per atom at 300 K.

| T (K) | γ = αBV/Cv | α along a (10⁻⁶/K) | along b | along c | α volume | Volume over the static one (%) | Cp (J/(K mol of atoms)) |
| --- | --- | --- | --- | --- | --- | --- | --- |
| 30 | 2.526 | 50.72 | 11.32 | 4.36 | 66.47 | 1.019 | 5.141 |
| 40 | 2.408 | 61.16 | 23.10 | 5.13 | 89.49 | 1.097 | 7.289 |
| 50 | 2.316 | 68.78 | 33.16 | 5.05 | 107.10 | 1.196 | 9.106 |
| 75 | 2.124 | 80.48 | 50.33 | 3.98 | 134.92 | 1.502 | 12.622 |
| 100 | 1.973 | 86.71 | 59.42 | 3.19 | 149.48 | 1.860 | 15.176 |
| 125 | 1.852 | 90.34 | 63.99 | 2.88 | 157.38 | 2.244 | 17.150 |
| 150 | 1.754 | 92.59 | 66.20 | 2.88 | 161.83 | 2.644 | 18.740 |
| 200 | 1.615 | 95.05 | 67.66 | 3.21 | 166.09 | 3.465 | 21.122 |
| 250 | 1.529 | 96.28 | 67.81 | 3.60 | 167.86 | 4.301 | 22.781 |
| 300 | 1.475 | 96.96 | 67.66 | 3.92 | 168.71 | 5.142 | 23.985 |
| 350 | 1.439 | 97.38 | 67.46 | 4.17 | 169.17 | 5.987 | 24.904 |

Under 30 K the mesh is too coarse for the few modes that count. By 400 K the strain from warming has passed 1.7% in the mean or 3% in one direction, and a theory of first order gives no value.

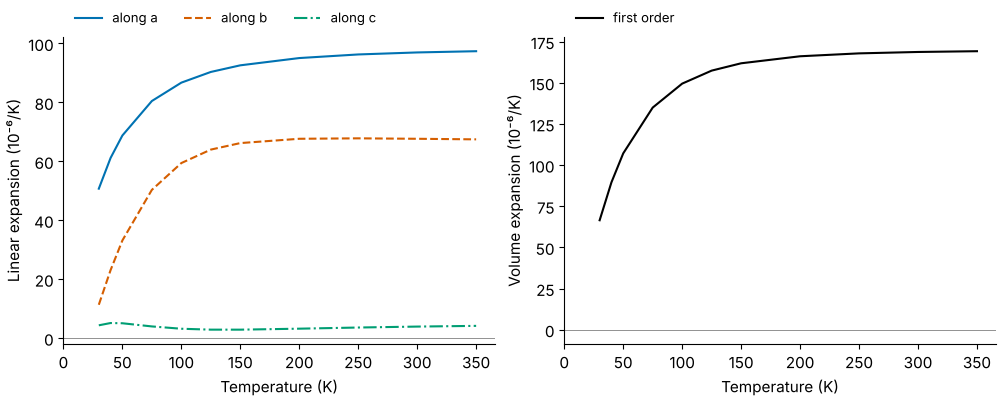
The coefficients of thermal expansion of S3, along the conventional cell's axes to first order (left) and of its volume (right). The first-order curves end before the strain from warming passes 1.7% in the mean or 3% in one direction.

#### The quasi-harmonic approximation over volume

At each of these volumes the cell's shape and the atoms were relaxed in the static potential, and the phonons were calculated again. Energies are in meV per atom, the static one being measured from the static minimum.

| Change (%) | Volume (Å³/atom) | Static energy | Static pressure (GPa) | Lowest mode (THz) | Mean (THz) | Phonons' free energy at 0 K | 300 K | 600 K | 900 K | In the fit |
| --- | --- | --- | --- | --- | --- | --- | --- | --- | --- | --- |
| −3.5 | 17.486 | 1.24 | 0.668 | 1.47i | 6.265 | 38.87 | −19.00 | −152.79 | −325.55 | no |
| −2.0 | 17.758 | 0.41 | 0.367 | 1.26i | 6.224 | 38.61 | −20.32 | −155.41 | −329.45 | no |
| −1.0 | 17.939 | 0.10 | 0.182 | 1.38i | 6.195 | 38.44 | −21.26 | −157.26 | −332.21 | no |
| 0.0 | 18.121 | 0.00 | 0.000 | 1.47i | 6.165 | 38.25 | −22.19 | −159.08 | −334.92 | no |
| 1.0 | 18.302 | 0.10 | −0.173 | 1.53i | 6.134 | 38.06 | −23.12 | −160.89 | −337.58 | no |
| 2.0 | 18.483 | 0.39 | −0.337 | 1.62i | 6.102 | 37.86 | −24.02 | −162.58 | −340.05 | no |
| 3.5 | 18.755 | 1.15 | −0.561 | 1.70i | 6.058 | 37.60 | −25.41 | −165.31 | −344.10 | no |
| 5.0 | 19.027 | 2.28 | −0.768 | 1.73i | 6.021 | 37.37 | −26.42 | −167.17 | −346.75 | no |
| 7.0 | 19.389 | 4.28 | −0.993 | 1.87i | 5.963 | 37.01 | −28.40 | −171.05 | −352.51 | no |
| 9.5 | 19.842 | 7.44 | −1.238 | 1.90i | 5.897 | 36.61 | −30.77 | −175.68 | −359.39 | no |

Modes that are imaginary or under 0.1 THz are left out of the sums, and take their entropy with them. So the fit uses the longest run of volumes round the static one in which a real lowest mode keeps a third of its frequency, the share that is left out changes by under 0.05%, the cell relaxed, and the results lie on smooth curves.

Fewer than five volumes remain, or the least free energy lies outside them even at 0 K, so this route gives no value.

#### Error bars

The first-order calculation was repeated with a supercell of 1728 atoms, a mesh of 12×12×2 and strains of ±1.0%. Its lowest mode is 1.42i THz. At 300 K the two runs give the following.

| Run | α along a (10⁻⁶/K) | along b | along c | α volume | γ = αBV/Cv | Static B (GPa) | Cp (J/(K mol of atoms)) | Entropy (J/(K mol of atoms)) |
| --- | --- | --- | --- | --- | --- | --- | --- | --- |
| Main | 96.96 | 67.66 | 3.92 | 168.71 | 1.48 | 17.80 | 23.98 | 35.13 |
| Repeated | 101.73 | 69.21 | 4.47 | 175.60 | 1.53 | 17.75 | 24.12 | 35.08 |

| Value | Source | Arithmetic | Change |
| --- | --- | --- | --- |
| Volume expansion, first order (10⁻⁶/K) | supercell, mesh and strain | 175.60 − 168.71 | 6.89 |
| Grüneisen parameter, αBV/Cv | supercell, mesh and strain | 1.53 − 1.48 | 0.05 |
| Cp (J/(K mol of atoms)) | supercell, mesh and strain | 24.12 − 23.98 | 0.14 |
| Cp (J/(K mol of atoms)) | the expansion's bar | 2 × 6.89/168.71 × 1.77, which is Cp − Cv | 0.14 |
| Vibrational entropy (J/(K mol of atoms)) | supercell, mesh and strain | 35.08 − 35.13 | −0.05 |
| Static bulk modulus (GPa) | supercell, mesh and strain | 17.75 − 17.80 | −0.05 |

A value's bar is the root of the sum of the squares of its changes, and at least one in the last place that is printed.

### The polymorph's values

| At 300 K | Value | Error bar | The bar covers |
| --- | --- | --- | --- |
| Volume expansion, first order (10⁻⁶/K) | 168.7 | ±6.9 | supercell, mesh and strain |
| Grüneisen parameter, αBV/Cv | 1.48 | ±0.05 | supercell, mesh and strain |
| Cp (J/(K mol of atoms)) | 23.98 | ±0.20 | supercell, mesh and strain; the expansion's bar |
| Vibrational entropy (J/(K mol of atoms)) | 35.13 | ±0.05 | supercell, mesh and strain |
| Static bulk modulus (GPa) | 17.8 | ±0.1 | supercell, mesh and strain |
| Cp (J/(g K)) | 0.374 | ±0.003 | supercell, mesh and strain; the expansion's bar |
| Debye temperature of the hot limit, from the mean square frequency (K) | 488 | not calculated | nothing |

The linear expansion of S3 at 300 K, to first order and in 10⁻⁶/K, is:

| Run | Along a | Along b | Along c | Least principal value | Middle | Greatest |
| --- | --- | --- | --- | --- | --- | --- |
| Main | 97.0 | 67.7 | 3.9 | 3.7 | 67.9 | 97.1 |
| Repeated with other settings | 101.7 | 69.2 | 4.5 | 4.2 | 69.3 | 102.1 |

As a test, six supercells were drawn from the harmonic phonons' own distribution of displacements, with zero-point motion. This is the rms force that the harmonic constants miss in them, as a share of the whole, at the first of 100, 300 and 600 K where it passes 40%. The test's supercell is smaller than the phonons', and has harmonic constants of its own. A large share need not shift an element's mean frequency much.

| T (K) | All atoms of S3 | F | Xe | Hg |
| --- | --- | --- | --- | --- |
| 300 | 46% | 45% | 22% | 65% |

No bar covers anharmonicity beyond the quasi-harmonic level or the functional's error. For S3 the route over volume gave too little to compare with, so the expansion's bar lacks the two theories' difference, which may be its largest part. With the force constants interpolated between the supercell's own wave vectors, S3 has imaginary modes down to 1.50i THz, which are left out of any sum that meets them. At q = (1/2, 1/2, 0) in the conventional cell's reciprocal axes, interpolation gives 1.50i THz, and a supercell that holds that wave vector gives 1.49i THz. So the structure may distort when cold, and values that hang on the lowest modes are unsure. In S3 46% of the rms force at 300 K isn't harmonic, so its values at that temperature and above are rough. No separate long-range electric term is added to the phonons, so the splitting of longitudinal from transverse optical modes is missing at Γ and rough near it. Values above room temperature assume that the phase survives.

## Thermal conductivity of the lattice of polymorph S3

The phonons here are calculated in the learned interatomic potential that was used for the structure search.

Phonons carry heat in two ways. Each mode travels as a particle until it is scattered, which gives κ = Σ c·v·v·τ/V from its heat capacity c, group velocity v and lifetime τ. Where branches lie closer together than their widths, heat also passes between them like a wave. That second part, the coherence, comes from the terms of the Green–Kubo formula that join two different branches at one wave vector, each weighted by a Lorentzian of their difference in frequency with the sum of their widths. It is negligible in simple crystals, but its share grows with temperature, and it can dominate in large or soft cells. Both need the modes' widths, and so the cubic part of the energy.

### Polymorph S3

The structure (54 atoms in the primitive cell) is at rest in the potential, and its harmonic constants come from a supercell of 3564 atoms.

#### How anharmonic it is

Six supercells were drawn at each temperature from the harmonic phonons' own distribution of displacements, with zero-point motion and without modes under 0.3 THz. The measure is the rms of the force that the harmonic constants miss, over the rms of the whole force. The test's supercell is smaller than the phonons', and has harmonic constants of its own. Perturbation theory is taken here to be rough where that passes 0.4.

| T (K) | All atoms | F | Xe | Hg |
| --- | --- | --- | --- | --- |
| 100 | 0.214 | 0.217 | 0.166 | 0.298 |
| 300 | 0.456 | 0.454 | 0.224 | 0.652 |
| 600 | 0.610 | 0.624 | 0.348 | 0.773 |

#### Third-order force constants

Each atom of the primitive cell was moved by ±0.03 Å along each axis, together with each atom within 5.86 Å of it, in a supercell of 540 atoms. That took 86,976 supercells. From the force F on a third atom, Φ = −[F(+,+) − F(+,−) − F(−,+) + F(−,−)]/(4h²), where h is the step. The constants were kept for the 57,162 ordered sets of three atoms, the first in the primitive cell, that all lie within that range of one another. They should not depend on the order of the three, and averaging over the orders changed them by 0.60%. They should also sum to zero over any one atom, since moving the whole crystal costs nothing. The cut-off breaks that rule slightly, and restoring it changed them by 0.68%.

#### Widths

A mode decays into two others, or merges with one, at a rate given by the golden rule, and its width is that rate over 2π. The sum runs over a mesh of 126 wave vectors, of which 64 are distinct, with tetrahedra for the conservation of energy. Natural isotopes add a width that doesn't depend on temperature. Widths here are full widths in THz, and a lifetime is τ = 1/(2π × width). These are the optical modes at Γ. The rule fails for a mode that is wider than its frequency, and overstates the isotopes' width in a flat branch. No separate long-range electric term is added to the phonons, so the splitting of longitudinal from transverse optical modes is missing at Γ and rough near it.

| Mode | THz | Width at 100 K | 300 K | 600 K | From isotopes | Lifetime at 300 K (ps) |
| --- | --- | --- | --- | --- | --- | --- |
| 4 | 0.23 | 0.0022 | 0.0070 | 0.0140 | 0.0000 | 22.8 |
| 5 | 0.24 | 0.0037 | 0.0117 | 0.0236 | 0.0000 | 13.6 |
| 6 | 0.28 | 0.0028 | 0.0089 | 0.0179 | 0.0000 | 17.9 |
| 7 | 0.29 | 0.0024 | 0.0077 | 0.0156 | 0.0000 | 20.6 |
| 8 | 0.50 | 0.0090 | 0.0285 | 0.0574 | 0.0000 | 5.58 |
| 9 | 0.52 | 0.0085 | 0.0273 | 0.0549 | 0.0000 | 5.84 |
| 10 | 0.52 | 0.0273 | 0.0833 | 0.1670 | 0.0000 | 1.91 |
| 11 | 0.54 | 0.0099 | 0.0315 | 0.0634 | 0.0000 | 5.06 |
| 12 | 0.55 | 0.0120 | 0.0377 | 0.0758 | 0.0000 | 4.22 |
| 13 | 0.61 | 0.0102 | 0.0313 | 0.0627 | 0.0000 | 5.09 |
| 14 | 0.76 | 0.0276 | 0.0863 | 0.1734 | 0.0000 | 1.84 |
| 15 | 0.79 | 0.0267 | 0.0835 | 0.1678 | 0.0000 | 1.90 |
| 16 | 0.82 | 0.0196 | 0.0636 | 0.1284 | 0.0000 | 2.50 |
| 17 | 0.84 | 0.0193 | 0.0618 | 0.1245 | 0.0000 | 2.58 |
| 18 | 1.03 | 0.0248 | 0.0799 | 0.1612 | 0.0001 | 1.99 |
| 19 | 1.05 | 0.0264 | 0.0858 | 0.1734 | 0.0001 | 1.85 |
| 20 | 1.07 | 0.0159 | 0.0512 | 0.1033 | 0.0001 | 3.10 |
| 21 | 1.09 | 0.0112 | 0.0358 | 0.0721 | 0.0001 | 4.44 |
| 22 | 1.11 | 0.0318 | 0.0990 | 0.1987 | 0.0001 | 1.61 |
| 23 | 1.13 | 0.0261 | 0.0827 | 0.1664 | 0.0001 | 1.92 |
| 24 | 1.31 | 0.0282 | 0.0911 | 0.1838 | 0.0002 | 1.74 |
| 25 | 1.35 | 0.0321 | 0.1038 | 0.2092 | 0.0002 | 1.53 |
| 26 | 1.36 | 0.0310 | 0.1020 | 0.2060 | 0.0002 | 1.56 |
| 27 | 1.40 | 0.0301 | 0.0974 | 0.1965 | 0.0002 | 1.63 |
| 28 | 1.52 | 0.0363 | 0.1144 | 0.2302 | 0.0003 | 1.39 |
| 29 | 1.57 | 0.0371 | 0.1176 | 0.2367 | 0.0004 | 1.35 |
| 30 | 1.58 | 0.0427 | 0.1376 | 0.2780 | 0.0002 | 1.15 |
| 31 | 1.62 | 0.0711 | 0.2217 | 0.4454 | 0.0003 | 0.717 |
| 32 | 1.65 | 0.0528 | 0.1667 | 0.3354 | 0.0004 | 0.953 |
| 33 | 1.67 | 0.0475 | 0.1542 | 0.3111 | 0.0004 | 1.03 |
| 34 | 1.79 | 0.1296 | 0.4058 | 0.8156 | 0.0003 | 0.392 |
| 35 | 1.82 | 0.0555 | 0.1766 | 0.3557 | 0.0005 | 0.899 |
| 36 | 1.87 | 0.0674 | 0.2145 | 0.4320 | 0.0004 | 0.741 |
| 37 | 1.90 | 0.0663 | 0.2109 | 0.4249 | 0.0004 | 0.753 |
| 38 | 1.93 | 0.0932 | 0.2955 | 0.5951 | 0.0003 | 0.538 |
| 39 | 1.98 | 0.1339 | 0.4180 | 0.8403 | 0.0003 | 0.380 |
| 40 | 2.03 | 0.0537 | 0.1714 | 0.3454 | 0.0004 | 0.926 |
| 41 | 2.04 | 0.0551 | 0.1755 | 0.3533 | 0.0003 | 0.905 |
| 42 | 2.08 | 0.0511 | 0.1630 | 0.3282 | 0.0005 | 0.974 |
| 43 | 2.11 | 0.0777 | 0.2463 | 0.4957 | 0.0005 | 0.645 |
| 44 | 2.18 | 0.1847 | 0.5796 | 1.1661 | 0.0005 | 0.274 |
| 45 | 2.20 | 0.0495 | 0.1594 | 0.3212 | 0.0008 | 0.993 |
| 46 | 2.25 | 0.0916 | 0.2846 | 0.5717 | 0.0007 | 0.558 |
| 47 | 2.32 | 0.1736 | 0.5424 | 1.0908 | 0.0006 | 0.293 |
| 48 | 2.35 | 0.1524 | 0.4718 | 0.9473 | 0.0007 | 0.337 |
| 49 | 2.38 | 0.4010 | 1.2337 | overdamped | 0.0002 | 0.129 |
| 50 | 2.49 | 0.1127 | 0.3507 | 0.7043 | 0.0005 | 0.453 |
| 51 | 2.58 | 0.0387 | 0.1201 | 0.2411 | 0.0000 | 1.32 |
| 52 | 2.61 | 0.1079 | 0.3330 | 0.6682 | 0.0001 | 0.478 |
| 53 | 2.64 | 0.1498 | 0.4634 | 0.9305 | 0.0001 | 0.343 |
| 54 | 2.71 | 0.0506 | 0.1566 | 0.3144 | 0.0001 | 1.02 |
| 55 | 2.71 | 0.0639 | 0.1959 | 0.3929 | 0.0001 | 0.812 |
| 56 | 2.75 | 0.0608 | 0.1856 | 0.3721 | 0.0001 | 0.857 |
| 57 | 2.77 | 0.0406 | 0.1204 | 0.2407 | 0.0001 | 1.32 |
| 58 | 2.83 | 0.0960 | 0.3007 | 0.6049 | 0.0001 | 0.529 |
| 59 | 2.88 | 0.1185 | 0.3682 | 0.7399 | 0.0001 | 0.432 |
| 60 | 2.89 | 0.1050 | 0.3268 | 0.6571 | 0.0001 | 0.487 |
| 61 | 2.96 | 0.1104 | 0.3454 | 0.6947 | 0.0001 | 0.461 |
| 62 | 3.02 | 0.1547 | 0.4962 | 1.0010 | 0.0001 | 0.321 |
| 63 | 3.05 | 0.0754 | 0.2345 | 0.4714 | 0.0001 | 0.678 |
| 64 | 3.10 | 0.1390 | 0.4360 | 0.8773 | 0.0001 | 0.365 |
| 65 | 3.15 | 0.3082 | 0.9713 | 1.9551 | 0.0001 | 0.164 |
| 66 | 3.18 | 0.1662 | 0.5196 | 1.0453 | 0.0001 | 0.306 |
| 67 | 3.21 | 0.1061 | 0.3244 | 0.6507 | 0.0001 | 0.491 |
| 68 | 3.29 | 0.1277 | 0.3891 | 0.7803 | 0.0001 | 0.409 |
| 69 | 3.37 | 0.1090 | 0.3349 | 0.6723 | 0.0001 | 0.475 |
| 70 | 3.44 | 0.1274 | 0.3906 | 0.7839 | 0.0000 | 0.407 |
| 71 | 3.50 | 0.3424 | 1.0699 | 2.1522 | 0.0000 | 0.149 |
| 72 | 3.53 | 0.1823 | 0.5677 | 1.1417 | 0.0000 | 0.280 |
| 73 | 3.61 | 0.1191 | 0.3644 | 0.7314 | 0.0000 | 0.437 |
| 74 | 3.63 | 0.1079 | 0.3345 | 0.6724 | 0.0000 | 0.476 |
| 75 | 3.73 | 0.5044 | 1.5491 | 3.1093 | 0.0000 | 0.103 |
| 76 | 3.77 | 0.1188 | 0.3667 | 0.7370 | 0.0000 | 0.434 |
| 77 | 3.78 | 0.1213 | 0.3719 | 0.7467 | 0.0000 | 0.428 |
| 78 | 3.92 | 0.1396 | 0.4301 | 0.8643 | 0.0000 | 0.370 |
| 79 | 3.94 | 0.1630 | 0.4967 | 0.9966 | 0.0000 | 0.320 |
| 80 | 4.03 | 0.1371 | 0.4276 | 0.8605 | 0.0000 | 0.372 |
| 81 | 4.09 | 0.3161 | 0.9802 | 1.9720 | 0.0000 | 0.162 |
| 82 | 4.15 | 0.3098 | 0.9644 | 1.9414 | 0.0000 | 0.165 |
| 83 | 4.24 | 0.1163 | 0.3642 | 0.7334 | 0.0000 | 0.437 |
| 84 | 4.30 | 0.2572 | 0.7987 | 1.6058 | 0.0000 | 0.199 |
| 85 | 4.36 | 0.2927 | 0.9138 | 1.8379 | 0.0000 | 0.174 |
| 86 | 4.48 | 0.2308 | 0.7188 | 1.4469 | 0.0000 | 0.221 |
| 87 | 4.50 | 0.2883 | 0.9193 | 1.8556 | 0.0000 | 0.173 |
| 88 | 4.55 | 0.2763 | 0.8999 | 1.8209 | 0.0000 | 0.177 |
| 89 | 4.64 | 0.2765 | 0.8368 | 1.6786 | 0.0001 | 0.190 |
| 90 | 4.70 | 0.2503 | 0.7915 | 1.5957 | 0.0000 | 0.201 |
| 91 | 5.03 | 0.2293 | 0.6790 | 1.3589 | 0.0001 | 0.234 |
| 92 | 5.40 | 0.7322 | 2.3002 | 4.6388 | 0.0000 | 0.0692 |
| 93 | 6.03 | 0.3309 | 1.0436 | 2.1124 | 0.0000 | 0.152 |
| 94 | 6.14 | 0.6134 | 1.8218 | 3.6469 | 0.0000 | 0.0874 |
| 95 | 6.29 | 0.0169 | 0.0462 | 0.0917 | 0.0003 | 3.42 |
| 96 | 6.31 | 0.0209 | 0.0571 | 0.1132 | 0.0002 | 2.77 |
| 97 | 6.36 | 0.0798 | 0.2372 | 0.4754 | 0.0002 | 0.671 |
| 98 | 6.37 | 0.3078 | 0.9229 | 1.8525 | 0.0000 | 0.172 |
| 99 | 6.40 | 0.0475 | 0.1346 | 0.2685 | 0.0003 | 1.18 |
| 100 | 6.45 | 0.2334 | 0.6860 | 1.3760 | 0.0000 | 0.232 |
| 101 | 6.48 | 0.0454 | 0.1295 | 0.2583 | 0.0002 | 1.23 |
| 102 | 6.53 | 0.1839 | 0.5493 | 1.1030 | 0.0001 | 0.290 |
| 103 | 6.59 | 0.2736 | 0.8224 | 1.6523 | 0.0002 | 0.193 |
| 104 | 6.63 | 0.0632 | 0.1770 | 0.3526 | 0.0002 | 0.898 |
| 105 | 6.72 | 0.0998 | 0.2799 | 0.5574 | 0.0002 | 0.568 |
| 106 | 6.77 | 0.0701 | 0.1875 | 0.3711 | 0.0004 | 0.847 |
| 107 | 6.87 | 0.1017 | 0.2797 | 0.5566 | 0.0003 | 0.569 |
| 108 | 6.91 | 0.2562 | 0.7371 | 1.4730 | 0.0004 | 0.216 |
| 109 | 6.93 | 0.3186 | 0.9233 | 1.8463 | 0.0003 | 0.172 |
| 110 | 7.03 | 0.1155 | 0.3064 | 0.6058 | 0.0003 | 0.519 |
| 111 | 7.05 | 0.2514 | 0.7265 | 1.4560 | 0.0002 | 0.219 |
| 112 | 7.06 | 0.2683 | 0.7778 | 1.5604 | 0.0002 | 0.205 |
| 113 | 7.16 | 0.2182 | 0.5585 | 1.0989 | 0.0003 | 0.285 |
| 114 | 7.17 | 0.2038 | 0.5300 | 1.0452 | 0.0003 | 0.300 |
| 115 | 7.26 | 0.2390 | 0.6265 | 1.2377 | 0.0003 | 0.254 |
| 116 | 7.29 | 0.3616 | 1.0638 | 2.1353 | 0.0001 | 0.150 |
| 117 | 7.29 | 0.1873 | 0.4782 | 0.9411 | 0.0002 | 0.333 |
| 118 | 7.34 | 0.1408 | 0.3586 | 0.7053 | 0.0002 | 0.444 |
| 119 | 7.38 | 0.0757 | 0.1891 | 0.3708 | 0.0003 | 0.840 |
| 120 | 7.39 | 0.1399 | 0.3543 | 0.6964 | 0.0003 | 0.449 |
| 121 | 7.47 | 0.0824 | 0.2104 | 0.4147 | 0.0003 | 0.756 |
| 122 | 7.52 | 0.0298 | 0.0777 | 0.1543 | 0.0003 | 2.04 |
| 123 | 7.59 | 0.3269 | 0.9287 | 1.8588 | 0.0003 | 0.171 |
| 124 | 7.67 | 0.3421 | 0.9718 | 1.9446 | 0.0001 | 0.164 |
| 125 | 7.94 | 0.3895 | 1.1362 | 2.2827 | 0.0001 | 0.140 |
| 126 | 8.02 | 0.3565 | 0.9765 | 1.9437 | 0.0002 | 0.163 |
| 127 | 8.08 | 0.3743 | 1.0479 | 2.0950 | 0.0000 | 0.152 |
| 128 | 8.74 | 0.4122 | 1.2287 | 2.4743 | 0.0000 | 0.130 |
| 129 | 9.55 | 0.7243 | 2.2413 | 4.5174 | 0.0000 | 0.0710 |
| 130 | 10.56 | 0.7350 | 2.2025 | 4.4213 | 0.0000 | 0.0723 |
| 131 | 11.87 | 0.4706 | 1.3537 | 2.7048 | 0.0000 | 0.118 |
| 132 | 12.05 | 1.5354 | 4.0416 | 7.9557 | 0.0000 | 0.0394 |
| 133 | 13.78 | 0.4036 | 1.0096 | 1.9719 | 0.0000 | 0.158 |
| 134 | 13.93 | 0.3029 | 0.7470 | 1.4568 | 0.0002 | 0.213 |
| 135 | 14.32 | 0.7064 | 2.0919 | 4.1838 | 0.0000 | 0.0761 |
| 136 | 14.60 | 0.2786 | 0.6741 | 1.3089 | 0.0002 | 0.236 |
| 137 | 14.96 | 0.3323 | 0.8109 | 1.5751 | 0.0001 | 0.196 |
| 138 | 15.10 | 0.0194 | 0.0433 | 0.0833 | 0.0001 | 3.67 |
| 139 | 15.10 | 0.0148 | 0.0290 | 0.0546 | 0.0001 | 5.47 |
| 140 | 15.11 | 0.0145 | 0.0271 | 0.0506 | 0.0001 | 5.85 |
| 141 | 15.12 | 0.0132 | 0.0238 | 0.0442 | 0.0001 | 6.66 |
| 142 | 15.13 | 0.0107 | 0.0222 | 0.0421 | 0.0002 | 7.11 |
| 143 | 15.16 | 0.0132 | 0.0307 | 0.0594 | 0.0003 | 5.12 |
| 144 | 15.22 | 0.0132 | 0.0342 | 0.0671 | 0.0003 | 4.61 |
| 145 | 15.29 | 0.0321 | 0.0819 | 0.1603 | 0.0005 | 1.93 |
| 146 | 15.37 | 0.0653 | 0.1593 | 0.3095 | 0.0006 | 0.995 |
| 147 | 15.44 | 0.0652 | 0.1596 | 0.3101 | 0.0006 | 0.994 |
| 148 | 15.54 | 0.0554 | 0.1413 | 0.2760 | 0.0005 | 1.12 |
| 149 | 15.68 | 0.0861 | 0.2232 | 0.4372 | 0.0005 | 0.711 |
| 150 | 15.87 | 0.0970 | 0.2498 | 0.4889 | 0.0010 | 0.635 |
| 151 | 16.06 | 0.0652 | 0.1677 | 0.3282 | 0.0008 | 0.944 |
| 152 | 16.17 | 0.0977 | 0.2132 | 0.4060 | 0.0007 | 0.744 |
| 153 | 16.34 | 0.0746 | 0.1790 | 0.3463 | 0.0006 | 0.886 |
| 154 | 16.51 | 0.0399 | 0.0996 | 0.1936 | 0.0005 | 1.59 |
| 155 | 16.72 | 0.0434 | 0.1053 | 0.2037 | 0.0002 | 1.51 |
| 156 | 16.92 | 0.0423 | 0.1011 | 0.1951 | 0.0001 | 1.57 |
| 157 | 17.07 | 0.0354 | 0.0844 | 0.1627 | 0.0001 | 1.88 |
| 158 | 17.22 | 0.0259 | 0.0605 | 0.1162 | 0.0001 | 2.63 |
| 159 | 17.32 | 0.0167 | 0.0389 | 0.0746 | 0.0001 | 4.09 |
| 160 | 17.46 | 0.0150 | 0.0341 | 0.0653 | 0.0000 | 4.66 |
| 161 | 17.71 | 0.0099 | 0.0219 | 0.0416 | 0.0000 | 7.28 |
| 162 | 17.97 | 0.0077 | 0.0168 | 0.0319 | 0.0000 | 9.45 |

Over the whole mesh at 300 K, with the branches numbered by frequency and the means weighted by heat capacity:

| Branch | Mean THz | Heat capacity (kJ/(m³ K)) | Mean speed (km/s) | Mean width (THz) | Particle conductivity (mW/(m K)) |
| --- | --- | --- | --- | --- | --- |
| 1 | 0.60 | 9.7 | 1.375 | 0.4487 | 5.5 |
| 2 | 0.79 | 13.8 | 0.876 | 0.4011 | 3.5 |
| 3 | 0.95 | 13.7 | 0.682 | 0.3661 | 5.1 |
| 4 | 1.00 | 14.1 | 0.692 | 0.1982 | 12.1 |
| 5 | 1.04 | 14.1 | 0.827 | 0.1759 | 10.9 |
| 6 | 1.09 | 14.1 | 0.736 | 0.1796 | 7.0 |
| 7 | 1.12 | 14.1 | 0.781 | 0.1183 | 7.8 |
| 8 | 1.16 | 14.1 | 0.714 | 0.1496 | 6.1 |
| 9 | 1.19 | 14.1 | 0.715 | 0.1213 | 5.5 |
| 10 | 1.22 | 14.1 | 0.666 | 0.1196 | 5.2 |
| 11 | 1.26 | 14.1 | 0.734 | 0.1296 | 4.7 |
| 12 | 1.30 | 14.1 | 0.742 | 0.1386 | 6.7 |
| 13 | 1.32 | 14.1 | 0.654 | 0.1683 | 3.5 |
| 14 | 1.35 | 14.1 | 0.728 | 0.1250 | 6.1 |
| 15 | 1.38 | 14.1 | 0.706 | 0.1372 | 4.8 |
| 16 | 1.42 | 14.0 | 0.653 | 0.1360 | 3.8 |
| 17 | 1.44 | 14.0 | 0.537 | 0.1499 | 2.9 |
| 18 | 1.48 | 14.0 | 0.483 | 0.1534 | 2.4 |
| 19 | 1.51 | 14.0 | 0.567 | 0.1505 | 4.2 |
| 20 | 1.54 | 14.0 | 0.523 | 0.1534 | 3.9 |
| 21 | 1.57 | 14.0 | 0.427 | 0.1755 | 1.7 |
| 22 | 1.61 | 14.0 | 0.426 | 0.1628 | 1.5 |
| 23 | 1.63 | 14.0 | 0.485 | 0.1562 | 2.4 |
| 24 | 1.66 | 14.0 | 0.480 | 0.1770 | 1.7 |
| 25 | 1.69 | 14.0 | 0.437 | 0.1701 | 1.5 |
| 26 | 1.72 | 14.0 | 0.400 | 0.1597 | 1.1 |
| 27 | 1.74 | 14.0 | 0.438 | 0.1715 | 1.3 |
| 28 | 1.78 | 14.0 | 0.436 | 0.1819 | 1.2 |
| 29 | 1.80 | 14.0 | 0.472 | 0.1927 | 1.3 |
| 30 | 1.83 | 14.0 | 0.530 | 0.1847 | 1.9 |
| 31 | 1.86 | 14.0 | 0.416 | 0.2052 | 1.1 |
| 32 | 1.88 | 14.0 | 0.459 | 0.2115 | 1.4 |
| 33 | 1.91 | 14.0 | 0.461 | 0.1881 | 1.2 |
| 34 | 1.94 | 14.0 | 0.404 | 0.2091 | 0.8 |
| 35 | 1.97 | 14.0 | 0.439 | 0.2315 | 1.0 |
| 36 | 2.02 | 14.0 | 0.451 | 0.2713 | 0.8 |
| 37 | 2.08 | 14.0 | 0.430 | 0.2495 | 0.8 |
| 38 | 2.11 | 14.0 | 0.486 | 0.2268 | 1.1 |
| 39 | 2.14 | 14.0 | 0.482 | 0.2333 | 1.1 |
| 40 | 2.17 | 14.0 | 0.452 | 0.2456 | 0.9 |
| 41 | 2.19 | 14.0 | 0.360 | 0.2231 | 0.5 |
| 42 | 2.22 | 14.0 | 0.381 | 0.2342 | 0.6 |
| 43 | 2.24 | 14.0 | 0.360 | 0.2877 | 0.4 |
| 44 | 2.27 | 14.0 | 0.408 | 0.2622 | 0.7 |
| 45 | 2.30 | 14.0 | 0.303 | 0.2338 | 0.4 |
| 46 | 2.32 | 13.9 | 0.368 | 0.2655 | 0.6 |
| 47 | 2.34 | 13.9 | 0.296 | 0.2913 | 0.4 |
| 48 | 2.37 | 13.9 | 0.292 | 0.3486 | 0.2 |
| 49 | 2.41 | 13.9 | 0.273 | 0.3988 | 0.2 |
| 50 | 2.45 | 13.9 | 0.337 | 0.3787 | 0.3 |
| 51 | 2.52 | 13.9 | 0.456 | 0.4264 | 0.5 |
| 52 | 2.59 | 13.9 | 0.432 | 0.5631 | 0.4 |
| 53 | 2.67 | 13.9 | 0.455 | 0.5551 | 0.4 |
| 54 | 2.74 | 13.9 | 0.468 | 0.5287 | 0.4 |
| 55 | 2.80 | 13.9 | 0.525 | 0.4234 | 0.7 |
| 56 | 2.87 | 13.9 | 0.586 | 0.4450 | 1.2 |
| 57 | 2.92 | 13.9 | 0.620 | 0.4675 | 0.8 |
| 58 | 2.97 | 13.8 | 0.566 | 0.4611 | 0.7 |
| 59 | 3.02 | 13.8 | 0.615 | 0.4328 | 0.9 |
| 60 | 3.06 | 13.8 | 0.526 | 0.4707 | 0.6 |
| 61 | 3.13 | 13.8 | 0.570 | 0.4603 | 0.8 |
| 62 | 3.18 | 13.8 | 0.682 | 0.4615 | 1.0 |
| 63 | 3.22 | 13.8 | 0.572 | 0.4219 | 0.8 |
| 64 | 3.28 | 13.8 | 0.627 | 0.4716 | 0.9 |
| 65 | 3.32 | 13.8 | 0.519 | 0.4624 | 0.5 |
| 66 | 3.36 | 13.8 | 0.645 | 0.4374 | 0.9 |
| 67 | 3.40 | 13.8 | 0.500 | 0.4421 | 0.5 |
| 68 | 3.45 | 13.8 | 0.450 | 0.4287 | 0.4 |
| 69 | 3.49 | 13.7 | 0.526 | 0.5108 | 0.5 |
| 70 | 3.54 | 13.7 | 0.442 | 0.4915 | 0.4 |
| 71 | 3.58 | 13.7 | 0.528 | 0.5123 | 0.6 |
| 72 | 3.63 | 13.7 | 0.489 | 0.5352 | 0.4 |
| 73 | 3.70 | 13.7 | 0.477 | 0.5781 | 0.3 |
| 74 | 3.74 | 13.7 | 0.391 | 0.4957 | 0.3 |
| 75 | 3.79 | 13.7 | 0.327 | 0.5575 | 0.2 |
| 76 | 3.84 | 13.7 | 0.315 | 0.4604 | 0.2 |
| 77 | 3.87 | 13.7 | 0.457 | 0.4908 | 0.5 |
| 78 | 3.93 | 13.7 | 0.452 | 0.4997 | 0.6 |
| 79 | 3.98 | 13.6 | 0.309 | 0.5367 | 0.2 |
| 80 | 4.03 | 13.6 | 0.384 | 0.5688 | 0.4 |
| 81 | 4.09 | 13.6 | 0.306 | 0.5607 | 0.2 |
| 82 | 4.15 | 13.6 | 0.388 | 0.5564 | 0.4 |
| 83 | 4.24 | 13.6 | 0.348 | 0.9525 | 0.2 |
| 84 | 4.33 | 13.6 | 0.390 | 0.7292 | 0.2 |
| 85 | 4.48 | 13.5 | 0.330 | 0.8980 | 0.1 |
| 86 | 4.62 | 13.5 | 0.332 | 0.8811 | 0.1 |
| 87 | 4.73 | 13.5 | 0.487 | 0.9006 | 0.3 |
| 88 | 4.89 | 13.4 | 0.643 | 0.9672 | 0.4 |
| 89 | 4.99 | 13.4 | 0.604 | 0.8634 | 0.5 |
| 90 | 5.11 | 13.3 | 0.762 | 0.9623 | 0.6 |
| 91 | 5.27 | 13.3 | 0.894 | 1.1233 | 0.7 |
| 92 | 5.50 | 13.2 | 0.836 | 1.0534 | 0.7 |
| 93 | 5.70 | 13.2 | 0.763 | 1.2587 | 0.5 |
| 94 | 5.90 | 13.1 | 0.912 | 1.2708 | 0.6 |
| 95 | 6.08 | 13.0 | 0.776 | 1.0744 | 0.5 |
| 96 | 6.25 | 13.0 | 0.751 | 0.6617 | 1.3 |
| 97 | 6.43 | 12.9 | 0.524 | 0.4391 | 2.5 |
| 98 | 6.49 | 12.9 | 0.488 | 0.3629 | 1.4 |
| 99 | 6.56 | 12.9 | 0.470 | 0.4041 | 1.6 |
| 100 | 6.62 | 12.9 | 0.420 | 0.5019 | 0.7 |
| 101 | 6.70 | 12.8 | 0.375 | 0.3803 | 1.1 |
| 102 | 6.76 | 12.8 | 0.364 | 0.3332 | 0.8 |
| 103 | 6.80 | 12.8 | 0.326 | 0.3745 | 0.5 |
| 104 | 6.85 | 12.8 | 0.285 | 0.2921 | 0.4 |
| 105 | 6.89 | 12.8 | 0.247 | 0.2903 | 0.2 |
| 106 | 6.92 | 12.8 | 0.268 | 0.3807 | 0.3 |
| 107 | 6.96 | 12.7 | 0.284 | 0.3754 | 0.3 |
| 108 | 6.99 | 12.7 | 0.357 | 0.3592 | 0.5 |
| 109 | 7.04 | 12.7 | 0.333 | 0.3102 | 0.5 |
| 110 | 7.09 | 12.7 | 0.277 | 0.4635 | 0.1 |
| 111 | 7.13 | 12.7 | 0.352 | 0.4419 | 0.2 |
| 112 | 7.17 | 12.7 | 0.301 | 0.4125 | 0.2 |
| 113 | 7.21 | 12.6 | 0.375 | 0.4164 | 0.3 |
| 114 | 7.24 | 12.6 | 0.401 | 0.4899 | 0.3 |
| 115 | 7.29 | 12.6 | 0.346 | 0.4915 | 0.2 |
| 116 | 7.32 | 12.6 | 0.324 | 0.4342 | 0.2 |
| 117 | 7.38 | 12.6 | 0.356 | 0.4267 | 0.3 |
| 118 | 7.41 | 12.6 | 0.332 | 0.3923 | 0.3 |
| 119 | 7.47 | 12.5 | 0.337 | 0.4257 | 0.2 |
| 120 | 7.50 | 12.5 | 0.319 | 0.3803 | 0.3 |
| 121 | 7.55 | 12.5 | 0.340 | 0.4074 | 0.2 |
| 122 | 7.58 | 12.5 | 0.303 | 0.3934 | 0.2 |
| 123 | 7.62 | 12.5 | 0.336 | 0.5755 | 0.2 |
| 124 | 7.69 | 12.5 | 0.360 | 0.6535 | 0.2 |
| 125 | 7.90 | 12.4 | 0.268 | 0.9778 | 0.1 |
| 126 | 8.05 | 12.3 | 0.309 | 0.8256 | 0.1 |
| 127 | 9.35 | 11.7 | 1.376 | 2.0431 | 0.8 |
| 128 | 10.76 | 11.1 | 2.191 | 2.4857 | 1.9 |
| 129 | 11.18 | 10.9 | 1.596 | 2.5026 | 0.9 |
| 130 | 11.70 | 10.6 | 1.204 | 2.0174 | 0.5 |
| 131 | 12.16 | 10.4 | 0.821 | 2.2575 | 0.3 |
| 132 | 12.63 | 10.1 | 0.815 | 1.2743 | 0.4 |
| 133 | 13.34 | 9.8 | 0.608 | 0.8579 | 0.3 |
| 134 | 13.65 | 9.6 | 0.404 | 0.8443 | 0.2 |
| 135 | 13.96 | 9.5 | 0.457 | 0.7048 | 0.2 |
| 136 | 14.13 | 9.4 | 0.588 | 0.6164 | 0.8 |
| 137 | 14.25 | 9.3 | 0.805 | 0.6664 | 0.6 |
| 138 | 14.55 | 9.2 | 0.669 | 0.3691 | 1.4 |
| 139 | 14.77 | 9.0 | 0.721 | 0.2390 | 4.3 |
| 140 | 14.90 | 9.0 | 0.415 | 0.3256 | 1.3 |
| 141 | 14.99 | 8.9 | 0.402 | 0.2336 | 1.8 |
| 142 | 15.02 | 8.9 | 0.289 | 0.1713 | 3.5 |
| 143 | 15.06 | 8.9 | 0.254 | 0.1584 | 0.4 |
| 144 | 15.09 | 8.9 | 0.229 | 0.0665 | 1.1 |
| 145 | 15.11 | 8.9 | 0.216 | 0.1412 | 1.1 |
| 146 | 15.15 | 8.8 | 0.160 | 0.0618 | 0.3 |
| 147 | 15.17 | 8.8 | 0.205 | 0.0849 | 0.5 |
| 148 | 15.20 | 8.8 | 0.181 | 0.0706 | 0.4 |
| 149 | 15.22 | 8.8 | 0.266 | 0.0978 | 0.8 |
| 150 | 15.25 | 8.8 | 0.407 | 0.0853 | 3.1 |
| 151 | 15.30 | 8.8 | 0.476 | 0.1984 | 1.3 |
| 152 | 15.34 | 8.7 | 0.500 | 0.0632 | 2.6 |
| 153 | 15.40 | 8.7 | 0.593 | 0.0578 | 4.0 |
| 154 | 15.47 | 8.7 | 0.634 | 0.0808 | 3.4 |
| 155 | 15.52 | 8.6 | 0.702 | 0.0533 | 5.5 |
| 156 | 15.58 | 8.6 | 0.815 | 0.0593 | 7.3 |
| 157 | 15.63 | 8.6 | 0.918 | 0.0715 | 8.9 |
| 158 | 15.68 | 8.6 | 0.998 | 0.0479 | 13.9 |
| 159 | 15.72 | 8.5 | 1.037 | 0.0802 | 13.5 |
| 160 | 15.77 | 8.5 | 0.989 | 0.0528 | 21.2 |
| 161 | 15.83 | 8.5 | 1.016 | 0.0920 | 23.9 |
| 162 | 16.03 | 8.4 | 0.848 | 0.4815 | 3.5 |

The heat capacity comes to 2.03 MJ/(m³ K), and the last column to 0.317 W/(m K). The mean mode moves at 0.53 km/s and has a width of 0.45 THz, against a mean spacing between branches of 17.79/162 = 0.11 THz. Weighted by the particle conductivity, the median speed is 1.24 km/s, the median lifetime 2.2 ps and the median mean free path 2.7 nm.

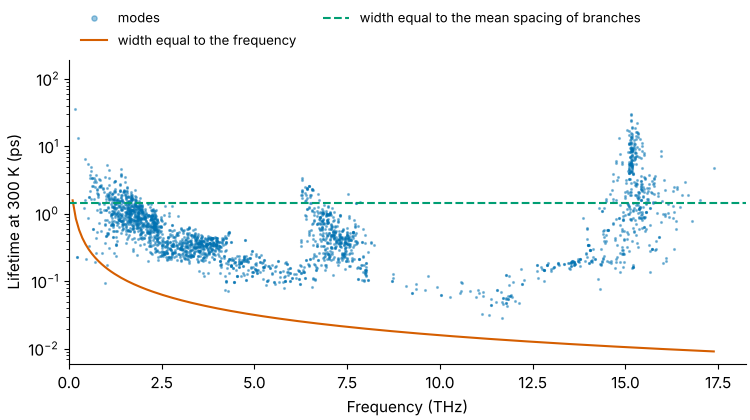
The lifetimes at 300 K of 2,500 modes of S3, picked at random from the mesh's distinct wave vectors. Modes below the dashed line overlap their neighbours, as do some above it where branches crowd. Below the solid line a mode would hardly oscillate, and 5 of those drawn lie there.

#### The conductivity

Conductivities are in W/(m K). x, y and z are the Cartesian axes in which the conventional cell's unit vectors are a = (1.000, 0.000, 0.000), b = (−0.001, 1.000, 0.000), c = (−0.013, −0.012, 1.000).

| T (K) | xx | yy | zz | yz | xz | xy | Mean as particles | Mean between branches | Mean in total | Width ÷ frequency, capped at 100%, mean by heat capacity |
| --- | --- | --- | --- | --- | --- | --- | --- | --- | --- | --- |
| 50 | 1.303 | 1.393 | 1.160 | −0.021 | −0.033 | 0.075 | 1.016 | 0.269 | 1.285 | 2.1% |
| 100 | 0.868 | 0.919 | 1.020 | −0.012 | −0.016 | 0.042 | 0.538 | 0.398 | 0.936 | 4.4% |
| 150 | 0.780 | 0.804 | 0.999 | −0.012 | −0.011 | 0.031 | 0.422 | 0.439 | 0.861 | 6.3% |
| 200 | 0.753 | 0.758 | 0.992 | −0.011 | −0.009 | 0.026 | 0.378 | 0.456 | 0.834 | 8.0% |
| 300 | 0.697 | 0.682 | 0.972 | −0.011 | −0.009 | 0.021 | 0.317 | 0.467 | 0.784 | 11.4% |
| 400 | 0.637 | 0.613 | 0.946 | −0.011 | −0.010 | 0.018 | 0.266 | 0.466 | 0.732 | 14.8% |
| 500 | 0.584 | 0.557 | 0.924 | −0.011 | −0.011 | 0.016 | 0.226 | 0.463 | 0.688 | 18.2% |
| 600 | 0.542 | 0.512 | 0.906 | −0.011 | −0.012 | 0.015 | 0.195 | 0.458 | 0.653 | 21.6% |
| 750 | 0.493 | 0.459 | 0.888 | −0.010 | −0.013 | 0.013 | 0.161 | 0.453 | 0.614 | 26.7% |
| 900 | 0.457 | 0.420 | 0.877 | −0.010 | −0.014 | 0.012 | 0.136 | 0.448 | 0.585 | 31.7% |

At 300 K the principal values are 0.668, 0.711 and 0.973, and the terms between branches give 60% of the mean. From 300 to 600 K the mean goes as T to the power −0.26, where particles with a classical heat capacity would give −1. The value at 50 K hangs on few modes, and is the least sure.

With the heat capacity C, the mean conductivity gives the diffusivity κ/C, which sets how fast a change of temperature spreads, and the effusivity √(κC), which sets how much heat a surface takes up.

| T (K) | κ (W/(m K)) | C (MJ/(m³ K)) | Diffusivity (mm²/s) | Effusivity (W √s/(m² K)) |
| --- | --- | --- | --- | --- |
| 100 | 0.936 | 1.35 | 0.695 | 1120 |
| 300 | 0.784 | 2.03 | 0.385 | 1260 |
| 600 | 0.653 | 2.21 | 0.296 | 1200 |

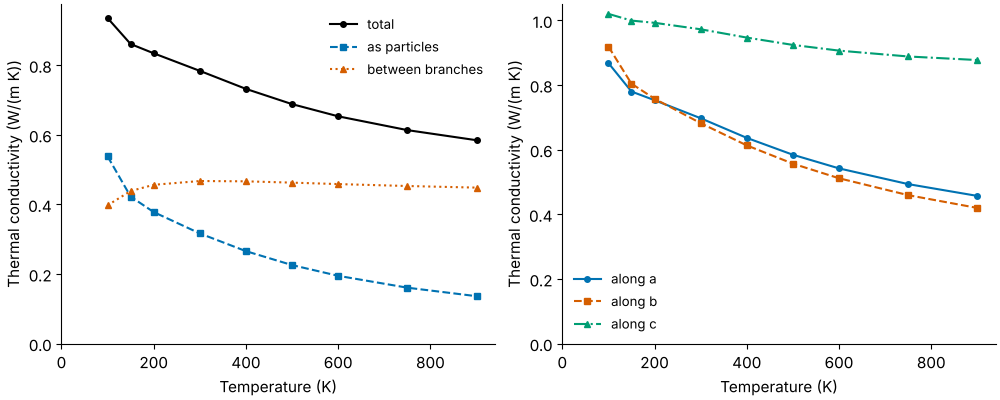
The lattice's thermal conductivity of S3, from the first run (on a mesh, with Lorentzian lines), as the mean over directions with its two parts (left), and in total along the conventional cell's axes (right).

#### Which phonons carry it

| Frequency (THz) | Particle conductivity at 300 K (mW/(m K)) |
| --- | --- |
| 0.00 to 0.91 | 48.8 |
| 0.91 to 1.82 | 76.4 |
| 1.82 to 2.73 | 18.0 |
| 2.73 to 3.64 | 12.7 |
| 3.64 to 4.55 | 4.1 |
| 4.55 to 5.46 | 2.9 |
| 5.46 to 6.37 | 3.1 |
| 6.37 to 7.28 | 12.4 |
| 7.28 to 8.19 | 2.3 |
| 8.19 to 9.10 | 0.5 |
| 9.10 to 10.01 | 1.1 |
| 10.01 to 10.92 | 1.4 |
| 10.92 to 11.83 | 0.9 |
| 11.83 to 12.74 | 0.8 |
| 12.74 to 13.65 | 0.5 |
| 13.65 to 14.56 | 1.6 |
| 14.56 to 15.47 | 31.2 |
| 15.47 to 16.38 | 72.9 |
| 16.38 to 17.29 | 15.9 |
| 17.29 to 18.20 | 9.0 |

| Mean free path up to (nm) | Share of the particle conductivity |
| --- | --- |
| 0.060 | 0.2% |
| 0.12 | 1.4% |
| 0.24 | 7.1% |
| 0.48 | 15.1% |
| 0.96 | 25.3% |
| 1.9 | 38.9% |
| 3.9 | 60.6% |
| 7.7 | 81.2% |
| 15 | 91.4% |
| 31 | 94.9% |

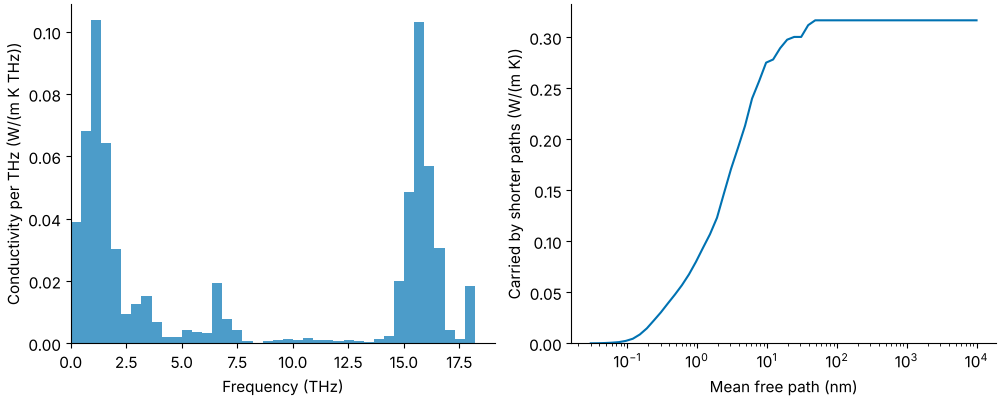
Which phonons of S3 carry the particle part of the conductivity at 300 K, by frequency (left) and accumulated over mean free path (right). Half of it comes from under 4.0 THz, and half from paths shorter than 2.7 nm.

Walls a distance L apart add a rate of about v/L to each mode. This is the mean conductivity with them, taking the terms between branches as unchanged, beside that of an isotopically pure crystal.

| T (K) | Large crystal | L = 10 nm | L = 30 nm | L = 100 nm | L = 1,000 nm | No isotopes |
| --- | --- | --- | --- | --- | --- | --- |
| 100 | 0.936 | 0.734 | 0.826 | 0.887 | 0.929 | 0.941 |
| 300 | 0.784 | 0.701 | 0.743 | 0.768 | 0.782 | 0.792 |
| 600 | 0.653 | 0.616 | 0.637 | 0.647 | 0.653 | 0.657 |

#### Convergence

At 300 K, as means over directions in W/(m K):

| Run | Wave vectors | Range of the constants (Å) | As particles | Between branches | Total |
| --- | --- | --- | --- | --- | --- |
| Main | 126 | 5.86 | 0.317 | 0.467 | 0.784 |
| Coarser mesh | 36 | 5.86 | 0.314 | 0.503 | 0.817 |
| Coarser mesh and shorter range | 36 | 4.80 | 0.305 | 0.499 | 0.804 |

The runs' differences give an error bar on the mean at 300 K. Where the finer mesh gives more, what a mesh misses is taken to go as its spacing.

| Source | Arithmetic | Change (W/(m K)) |
| --- | --- | --- |
| Mesh | 0.817 − 0.784 | 0.033 |
| Range of the constants | 0.804 − 0.817 | −0.013 |

The root of the sum of their squares is 0.035 W/(m K).

A finite mesh misses the longest sound waves, and relaxation times treat collisions that keep the crystal momentum as if they resisted the flow. Both tend to make the value too low, and leaving out four-phonon scattering and defects makes it too high.

### The polymorph's values

At 300 K the mean is 0.78 ± 0.04 W/(m K). That bar is the mean's alone, and covers the mesh and the range of the third-order constants, but those constants weren't tested against DFT for S3. It doesn't cover the harmonic supercell's size, four-phonon scattering, the shift of frequencies with temperature or defects, which may matter more.

At 300 K S3 conducts 0.697, 0.682 and 0.973 W/(m K) along its conventional axes a, b and c. Half of its particle part comes from mean free paths under 2.7 nm, and grains of 30 nm would bring the mean down to 0.743 W/(m K).

The formula for the coherence counts beating within one layer, chain or molecular unit as flow, even where no force joins that unit to the next. So it can overstate the conductivity across weak bonds, and with it the mean, which the bar doesn't cover. In S3 the modes' widths at 300 K average 11% of their frequencies, counting none as over 100%, and modes wider than their frequency hold 0.3% of the heat capacity. The theory takes the widths to be small, so the value is far rougher than its bar. With the force constants interpolated between the supercell's own wave vectors, S3 has imaginary modes down to 1.50i THz, which are left out of any sum that meets them. At q = (1/2, 1/2, 0) in the conventional cell's reciprocal axes, interpolation gives 1.50i THz, and a supercell that holds that wave vector gives 1.49i THz. So the structure may distort when cold, and values that hang on the lowest modes are unsure. In S3 46% of the rms force at 300 K isn't harmonic, so its values at that temperature and above are rough. No separate long-range electric term is added to the phonons, so the splitting of longitudinal from transverse optical modes is missing at Γ and rough near it. The values are for a perfect crystal, and assume that the phase survives at each temperature.

The terms between branches here have Lorentzian lines, which overstate the pairs of modes that lie far apart in frequency. A rough test took the modes as damped oscillators instead, with 16 wave vectors, a small supercell and the widths found before. At 300 K it lowers the mean conductivity of S3 by 6%, or 8% in the worst direction. So the values with Lorentzians are probably too high by about that much, which their bars don't cover.

Further known sources of error: the Lorentzian lines, which overstate the terms between branches; the mesh of k-points or wave vectors.

## Inelastic neutron scattering of polymorph S3

The phonons here are calculated in the learned interatomic potential that was used for the structure search.

A neutron that creates a phonon loses that phonon's energy, so the scattering at each momentum transfer Q maps the spectrum. For one mode of angular frequency ω and eigenvector e, the strength is |Σ b·exp(−Q·U·Q/2)·(Q·e)/√m|²·(n + 1)·ħ/(2ω). Σ runs over the primitive cell's N atoms, b is the natural element's coherent scattering length in pymatgen's table, U the atom's mean square displacement, m its mass and n the mode's occupation. The dynamical matrix is taken at Q with the atoms' positions in its phases, so e already holds the phase factor through which the atoms interfere. S(Q, E) is the sum of the strengths in an energy bin, averaged over the directions of Q, and divided by N and by the bin's width. Modes under 0.1 THz are left out.

### Polymorph S3

The phonons are the learned potential's, from a supercell of 3564 atoms. In each of 40 shells of Q, 0.25 1/Å thick, 100 vectors were drawn at random. The table gives S(Q, E) in thousandths of fm² per meV and atom, averaged over ranges of Q in 1/Å. Empty rows are skipped. Below the optical modes the scattering comes from few of the vectors, and is the least sure. Warming fills the low modes, but its thermal factor also weakens every one-phonon line, so the warm spectrum can lie under the cold one at high energies.

| Energy (meV) | 20 K, Q 0 to 2 | 20 K, Q 2 to 4 | 20 K, Q 4 to 6 | 20 K, Q 6 to 8 | 20 K, Q 8 to 10 | 300 K, Q 2 to 10 |
| --- | --- | --- | --- | --- | --- | --- |
| 0.0 to 1.9 | 3.9 | 56.5 | 87.8 | 216.0 | 238.0 | 524.2 |
| 1.9 to 3.8 | 4.1 | 57.8 | 124.6 | 285.0 | 381.1 | 533.3 |
| 3.8 to 5.7 | 9.2 | 88.8 | 223.5 | 415.4 | 566.2 | 642.1 |
| 5.7 to 7.6 | 11.1 | 97.6 | 234.0 | 429.3 | 612.7 | 532.4 |
| 7.6 to 9.6 | 7.1 | 75.0 | 178.1 | 342.9 | 427.7 | 330.1 |
| 9.6 to 11.5 | 5.1 | 53.2 | 115.1 | 234.4 | 292.8 | 181.7 |
| 11.5 to 13.4 | 4.3 | 53.8 | 125.7 | 223.3 | 274.9 | 145.7 |
| 13.4 to 15.3 | 9.8 | 59.4 | 145.3 | 236.2 | 338.9 | 138.0 |
| 15.3 to 17.2 | 10.4 | 55.0 | 135.1 | 211.2 | 276.4 | 111.0 |
| 17.2 to 19.1 | 4.1 | 20.5 | 52.9 | 94.4 | 119.4 | 41.3 |
| 19.1 to 21.0 | 2.4 | 16.7 | 43.4 | 74.9 | 98.3 | 34.0 |
| 21.0 to 22.9 | 1.1 | 10.1 | 24.3 | 38.8 | 61.3 | 20.0 |
| 22.9 to 24.9 | 1.4 | 9.3 | 21.7 | 36.8 | 50.1 | 17.0 |
| 24.9 to 26.8 | 1.7 | 11.7 | 27.2 | 47.2 | 71.4 | 20.1 |
| 26.8 to 28.7 | 3.9 | 24.1 | 67.7 | 101.0 | 139.0 | 39.9 |
| 28.7 to 30.6 | 5.4 | 33.7 | 87.4 | 137.2 | 195.2 | 52.1 |
| 30.6 to 32.5 | 3.5 | 22.3 | 47.8 | 79.1 | 112.3 | 28.3 |
| 32.5 to 34.4 | 0.9 | 5.0 | 12.4 | 20.6 | 28.6 | 6.9 |
| 34.4 to 36.3 | 0.0 | 0.3 | 0.9 | 1.6 | 1.7 | 0.5 |
| 36.3 to 38.2 | 0.1 | 0.7 | 1.7 | 3.2 | 3.6 | 1.0 |
| 38.2 to 40.1 | 0.2 | 1.1 | 3.1 | 4.3 | 6.2 | 1.6 |
| 40.1 to 42.1 | 0.2 | 1.0 | 2.1 | 4.6 | 5.8 | 1.5 |
| 42.1 to 44.0 | 0.1 | 0.6 | 1.5 | 2.7 | 3.4 | 1.0 |
| 44.0 to 45.9 | 0.2 | 0.8 | 2.2 | 3.9 | 4.9 | 1.4 |
| 45.9 to 47.8 | 0.3 | 1.3 | 3.7 | 6.3 | 9.2 | 2.3 |
| 47.8 to 49.7 | 0.5 | 2.6 | 7.8 | 11.3 | 16.4 | 4.0 |
| 49.7 to 51.6 | 0.3 | 1.5 | 4.2 | 7.2 | 9.5 | 2.5 |
| 51.6 to 53.5 | 0.3 | 1.8 | 4.3 | 7.4 | 10.6 | 2.8 |
| 53.5 to 55.4 | 0.2 | 1.1 | 3.1 | 4.9 | 7.4 | 1.9 |
| 55.4 to 57.4 | 0.6 | 2.8 | 7.6 | 12.1 | 19.2 | 4.8 |
| 57.4 to 59.3 | 0.7 | 3.1 | 8.3 | 14.4 | 19.4 | 4.7 |
| 59.3 to 61.2 | 0.7 | 3.5 | 9.0 | 13.8 | 23.8 | 5.2 |
| 61.2 to 63.1 | 2.5 | 16.1 | 43.1 | 80.1 | 112.9 | 25.6 |
| 63.1 to 65.0 | 1.8 | 12.1 | 29.2 | 47.4 | 65.1 | 15.9 |
| 65.0 to 66.9 | 0.5 | 2.9 | 6.7 | 12.0 | 17.7 | 3.8 |
| 66.9 to 68.8 | 0.2 | 1.0 | 2.8 | 3.9 | 7.5 | 1.4 |
| 68.8 to 70.7 | 0.1 | 0.5 | 1.6 | 1.1 | 4.1 | 0.7 |
| 70.7 to 72.6 | 0.0 | 0.1 | 0.3 | 0.4 | 1.0 | 0.2 |
| 72.6 to 74.6 | 0.0 | 0.0 | 0.0 | 0.0 | 0.1 | 0.0 |
| 74.6 to 76.5 | 0.0 | 0.0 | 0.0 | 0.0 | 0.0 | 0.0 |

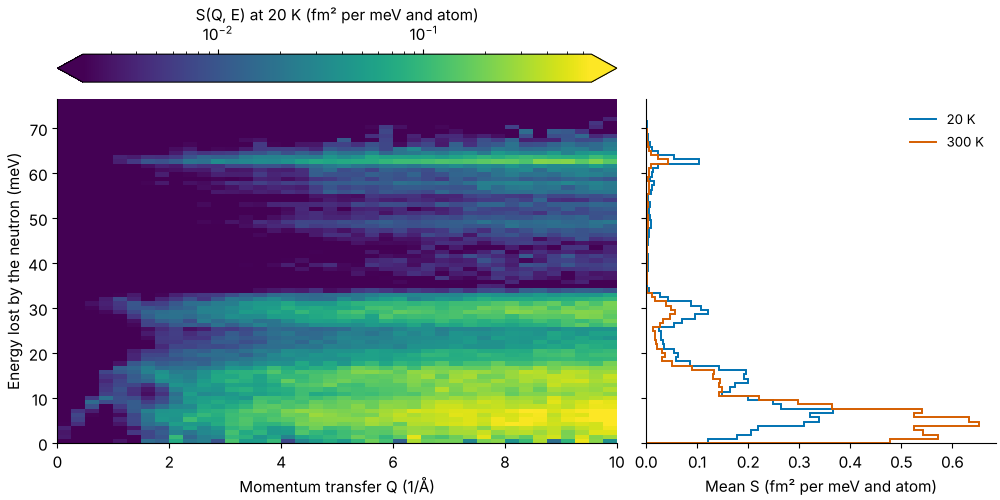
The coherent one-phonon scattering by a powder of S3 at 20 K (left, on a logarithmic scale), and its mean over Q from 2 to 10 1/Å at two temperatures (right). The speckle comes from sampling 100 vectors in each shell of Q.

These are the peaks of the mean spectrum at 20 K. A peak is a bin, 0.96 meV wide, that stands over three combined standard errors above the dip between it and any higher one. The search starts after the first bin that lies wholly above 0.1 THz, and at most the ten highest are listed.

| Energy (meV) | THz | S (fm² per meV and atom) | Standard error of S over ten batches of directions |
| --- | --- | --- | --- |
| 7.2 | 1.73 | 0.3661 | ±0.0092 |
| 13.9 | 3.35 | 0.1985 | ±0.0075 |
| 29.2 | 7.05 | 0.1204 | ±0.0024 |
| 39.7 | 9.59 | 0.0041 | ±0.0002 |
| 49.2 | 11.90 | 0.0101 | ±0.0004 |
| 53.1 | 12.83 | 0.0073 | ±0.0002 |
| 57.8 | 13.98 | 0.0148 | ±0.0006 |
| 62.6 | 15.14 | 0.1034 | ±0.0036 |

### Limits

As a test, six supercells were drawn from the harmonic phonons' own distribution of displacements, with zero-point motion. This is the rms force that the harmonic constants miss in them, as a share of the whole, at the first of 100, 300 and 600 K where it passes 40%. The test's supercell is smaller than the phonons', and has harmonic constants of its own. A large share need not shift an element's mean frequency much.

| T (K) | All atoms of S3 | F | Xe | Hg |
| --- | --- | --- | --- | --- |
| 300 | 46% | 45% | 22% | 65% |

The bars cover the sampling alone. Incoherent scattering, absorption, scattering by several phonons and the modes' widths are left out, as is which Q and E an instrument can reach. With the force constants interpolated between the supercell's own wave vectors, S3 has imaginary modes down to 1.50i THz, which are left out of any sum that meets them. At q = (1/2, 1/2, 0) in the conventional cell's reciprocal axes, interpolation gives 1.50i THz, and a supercell that holds that wave vector gives 1.49i THz. So the structure may distort when cold, and values that hang on the lowest modes are unsure. In S3 46% of the rms force at 300 K isn't harmonic, so its values at that temperature and above are rough. No separate long-range electric term is added to the phonons, so the splitting of longitudinal from transverse optical modes is missing at Γ and rough near it. Neutrons are strongly absorbed by natural Hg, and that absorption is left out.

## Powder patterns and thermal motion of polymorph S3

DFT here is VASP in r²SCAN+rVV10.

The phonons here are calculated in the learned interatomic potential that was used for the structure search.

A powder pattern is how a laboratory would recognise the phase. The lines' places follow from the cell by Bragg's law, λ = 2d sin θ, and their strengths from the structure factor F = Σ f·exp(−2π² g·U·g)·exp(2πi g·r), summed over the atoms. Here g is the reciprocal vector of length 1/d, r an atom's place, U its tensor of mean square displacements, and f its scattering strength. For X-rays f starts at the atomic number and falls with sin θ/λ, and for neutrons it's a fixed length, which doesn't grow with the atomic number. Both come from standard tables for neutral, natural atoms. The wavelength is set to λ = 1.5406 Å (copper Kα₁) throughout.

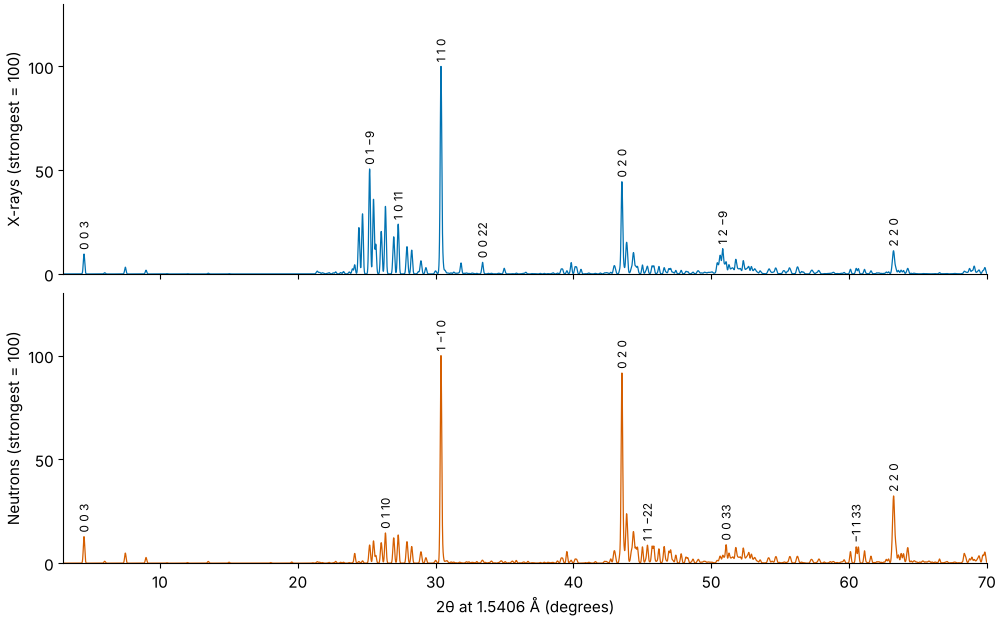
The calculated powder pattern of S3, for X-rays (top) and neutrons (bottom). Lines are given a full width of 0.12°, and some strong peaks are labelled, in the conventional cell of S3, by the reflection that adds the most at their top.

### Polymorph S3

DFT's static cell, in P1, has a = 4.036, b = 4.077 and c = 58.847 Å, with α = 90.7°, β = 90.9° and γ = 90.0°. The thermal strain comes from the learned potential's phonons in twelve strained cells. To first order it is the elastic compliance times Σ E·γ/V, where E is a mode's energy with its zero-point part, γ its Grüneisen tensor and V the volume. At 300 K that gives 3.00%, 1.94% and 0.20% along a, b and c. The cell then has a = 4.157, b = 4.156 and c = 58.963 Å, with α = 90.6°, β = 90.8° and γ = 90.0°, which is 5.2% larger in volume. The fractional coordinates are left as DFT's.

#### Thermal motion

An atom of mass m has U = Σ E·e·e*/(m·ω²), averaged over the mesh's wave vectors and summed over the branches, where E is a mode's energy with its zero-point part and e the atom's part of its eigenvector. These come from the learned potential's harmonic phonons, on a mesh of 16×16×2. A finite mesh misses a little of the longest waves' motion. At 300 K the distinct sites have the following, in Å², with B = 8π²U for the mean.

| Element and Wyckoff letter | x | y | z | Least U | Middle | Greatest | Mean U | B |
| --- | --- | --- | --- | --- | --- | --- | --- | --- |
| F a | 0.3946 | 0.4812 | 0.6394 | 0.0170 | 0.0357 | 0.0364 | 0.0297 | 2.35 |
| F a | 0.8956 | 0.9785 | 0.6311 | 0.0169 | 0.0357 | 0.0364 | 0.0297 | 2.34 |
| F a | 0.8816 | 0.9724 | 0.5791 | 0.0172 | 0.0358 | 0.0365 | 0.0298 | 2.35 |
| F a | 0.3796 | 0.4702 | 0.5708 | 0.0170 | 0.0357 | 0.0365 | 0.0298 | 2.35 |
| F a | 0.3623 | 0.4613 | 0.5188 | 0.0175 | 0.0358 | 0.0365 | 0.0299 | 2.36 |
| F a | 0.8590 | 0.9579 | 0.5105 | 0.0172 | 0.0358 | 0.0366 | 0.0298 | 2.36 |
| F a | 0.9255 | 0.0130 | 0.8202 | 0.0170 | 0.0357 | 0.0365 | 0.0297 | 2.35 |
| F a | 0.4217 | 0.5106 | 0.8119 | 0.0171 | 0.0356 | 0.0365 | 0.0297 | 2.35 |
| F a | 0.4021 | 0.5044 | 0.7599 | 0.0169 | 0.0356 | 0.0364 | 0.0297 | 2.34 |
| F a | 0.8989 | 0.0023 | 0.7516 | 0.0170 | 0.0356 | 0.0364 | 0.0297 | 2.34 |
| F a | 0.8956 | 0.9939 | 0.6997 | 0.0169 | 0.0357 | 0.0365 | 0.0297 | 2.34 |
| F a | 0.3988 | 0.4909 | 0.6913 | 0.0169 | 0.0356 | 0.0365 | 0.0297 | 2.34 |
| F a | 0.4438 | 0.5437 | 0.0010 | 0.0178 | 0.0363 | 0.0379 | 0.0307 | 2.42 |
| F a | 0.9401 | 0.0419 | 0.9931 | 0.0189 | 0.0363 | 0.0394 | 0.0316 | 2.49 |
| F a | 0.9359 | 0.0342 | 0.9408 | 0.0174 | 0.0355 | 0.0365 | 0.0298 | 2.35 |
| F a | 0.4359 | 0.5318 | 0.9324 | 0.0178 | 0.0358 | 0.0367 | 0.0301 | 2.38 |
| F a | 0.9322 | 0.0223 | 0.8722 | 0.0174 | 0.0356 | 0.0365 | 0.0298 | 2.36 |
| F a | 0.4312 | 0.5249 | 0.8805 | 0.0171 | 0.0357 | 0.0365 | 0.0298 | 2.35 |
| F a | 0.1912 | 0.0708 | 0.1505 | 0.0148 | 0.0226 | 0.0339 | 0.0237 | 1.87 |
| F a | 0.6947 | 0.5702 | 0.1501 | 0.0153 | 0.0226 | 0.0318 | 0.0232 | 1.83 |
| F a | 0.8290 | 0.5615 | 0.1037 | 0.0163 | 0.0203 | 0.0352 | 0.0239 | 1.89 |
| F a | 0.3221 | 0.0615 | 0.1054 | 0.0150 | 0.0219 | 0.0289 | 0.0219 | 1.73 |
| F a | 0.9752 | 0.0542 | 0.0620 | 0.0179 | 0.0317 | 0.0503 | 0.0333 | 2.63 |
| F a | 0.5243 | 0.5523 | 0.0536 | 0.0159 | 0.0362 | 0.0900 | 0.0474 | 3.74 |
| F a | 0.8024 | 0.5584 | 0.2881 | 0.0189 | 0.0289 | 0.0433 | 0.0304 | 2.40 |
| F a | 0.3010 | 0.0694 | 0.2857 | 0.0167 | 0.0344 | 0.0593 | 0.0368 | 2.91 |
| F a | 0.2350 | 0.0936 | 0.2408 | 0.0154 | 0.0370 | 0.0507 | 0.0344 | 2.71 |
| F a | 0.7409 | 0.5933 | 0.2425 | 0.0184 | 0.0340 | 0.0514 | 0.0346 | 2.73 |
| F a | 0.8412 | 0.5797 | 0.1961 | 0.0150 | 0.0259 | 0.0333 | 0.0247 | 1.95 |
| F a | 0.3444 | 0.0789 | 0.1958 | 0.0148 | 0.0249 | 0.0332 | 0.0243 | 1.92 |
| F a | 0.8488 | 0.9473 | 0.4586 | 0.0185 | 0.0362 | 0.0370 | 0.0306 | 2.41 |
| F a | 0.3463 | 0.4447 | 0.4502 | 0.0176 | 0.0358 | 0.0365 | 0.0299 | 2.36 |
| F a | 0.3333 | 0.4374 | 0.3979 | 0.0191 | 0.0366 | 0.0375 | 0.0310 | 2.45 |
| F a | 0.8323 | 0.9356 | 0.3900 | 0.0186 | 0.0375 | 0.0384 | 0.0315 | 2.49 |
| F a | 0.8151 | 0.8692 | 0.3386 | 0.0195 | 0.0432 | 0.1262 | 0.0630 | 4.97 |
| F a | 0.3118 | 0.4141 | 0.3289 | 0.0190 | 0.0421 | 0.0562 | 0.0391 | 3.09 |
| Xe a | 0.3868 | 0.4757 | 0.6051 | 0.0151 | 0.0184 | 0.0202 | 0.0179 | 1.41 |
| Xe a | 0.8703 | 0.9652 | 0.5448 | 0.0152 | 0.0185 | 0.0203 | 0.0180 | 1.42 |
| Xe a | 0.9523 | 0.0481 | 0.0272 | 0.0165 | 0.0193 | 0.0212 | 0.0190 | 1.50 |
| Xe a | 0.9123 | 0.0076 | 0.7859 | 0.0150 | 0.0184 | 0.0201 | 0.0178 | 1.41 |
| Xe a | 0.4002 | 0.4977 | 0.7256 | 0.0150 | 0.0184 | 0.0201 | 0.0178 | 1.41 |
| Xe a | 0.8957 | 0.9861 | 0.6653 | 0.0150 | 0.0184 | 0.0202 | 0.0178 | 1.41 |
| Xe a | 0.4399 | 0.5378 | 0.9668 | 0.0158 | 0.0187 | 0.0202 | 0.0183 | 1.44 |
| Xe a | 0.9337 | 0.0283 | 0.9065 | 0.0154 | 0.0185 | 0.0201 | 0.0180 | 1.42 |
| Xe a | 0.4266 | 0.5178 | 0.8462 | 0.0151 | 0.0184 | 0.0201 | 0.0179 | 1.41 |
| Xe a | 0.3542 | 0.4528 | 0.4845 | 0.0155 | 0.0185 | 0.0203 | 0.0181 | 1.43 |
| Xe a | 0.8402 | 0.9414 | 0.4243 | 0.0165 | 0.0189 | 0.0209 | 0.0188 | 1.48 |
| Xe a | 0.3229 | 0.4307 | 0.3637 | 0.0167 | 0.0220 | 0.0251 | 0.0213 | 1.68 |
| Hg a | 0.7610 | 0.0659 | 0.1274 | 0.0112 | 0.0156 | 0.0230 | 0.0166 | 1.31 |
| Hg a | 0.2417 | 0.5576 | 0.0818 | 0.0125 | 0.0152 | 0.0349 | 0.0209 | 1.65 |
| Hg a | 0.2700 | 0.5814 | 0.2642 | 0.0124 | 0.0222 | 0.0292 | 0.0212 | 1.68 |
| Hg a | 0.7829 | 0.0852 | 0.2188 | 0.0109 | 0.0207 | 0.0233 | 0.0183 | 1.45 |
| Hg a | 0.2691 | 0.5749 | 0.1731 | 0.0110 | 0.0167 | 0.0229 | 0.0169 | 1.33 |
| Hg a | 0.8050 | 0.1294 | 0.3093 | 0.0123 | 0.0210 | 0.0664 | 0.0332 | 2.62 |

| T (K) | Mean U of F | Mean U of Xe | Mean U of Hg |
| --- | --- | --- | --- |
| 0 | 0.0057 | 0.0020 | 0.0016 |
| 100 | 0.0119 | 0.0064 | 0.0072 |
| 200 | 0.0213 | 0.0123 | 0.0142 |
| 300 | 0.0312 | 0.0184 | 0.0212 |
| 400 | 0.0412 | 0.0245 | 0.0282 |
| 600 | 0.0613 | 0.0366 | 0.0423 |
| 900 | 0.0917 | 0.0549 | 0.0634 |

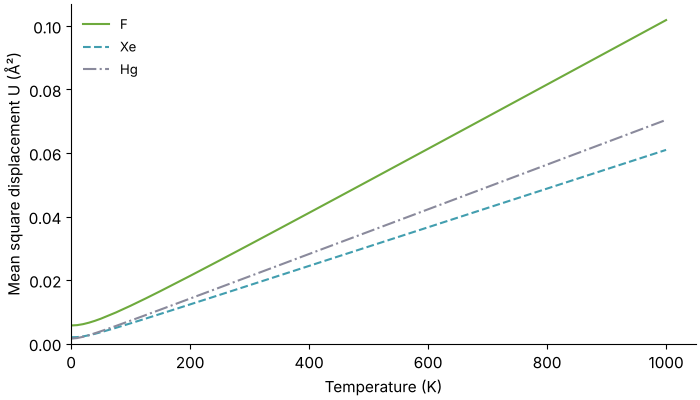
The harmonic mean square displacement along one direction in S3, averaged over directions and over each element's atoms. What remains at 0 K is zero-point motion.

#### The strongest X-ray line, worked through

For 1 1 0, d = 2.9376 Å, so 2θ = 30.40° and sin θ/λ = 0.1702 per Å. Each element's sum is over its atoms in the calculated cell of 54, and holds their phases and thermal factors.

| Element | f (electrons) | Sum, real part | Imaginary part |
| --- | --- | --- | --- |
| F | 7.22 | 9.819 | −6.195 |
| Xe | 45.14 | 7.695 | −6.691 |
| Hg | 70.53 | 3.303 | −4.370 |

Adding f times each sum gives |F| = 923.7 electrons. The line's strength is |F|² times the number of equivalent reflections, 2, times the Lorentz and polarisation factor (1 + cos²2θ)/(sin²θ·cos θ) = 26.3. Neutrons have the same form without the factor 1 + cos²2θ.

#### Lines

From 2θ = 3.1° to 70°, 305 distinct reflections reach 1% of the strongest for X-rays or for neutrons. These are the 150 strongest. Reflections that overlap are listed apart.

| h k l | d (Å) | 2θ (°) | Equivalents | X-ray F (electrons) | X-ray strength (strongest = 100) | Neutron F (fm) | Neutron strength (strongest = 100) |
| --- | --- | --- | --- | --- | --- | --- | --- |
| 0 0 3 | 19.6512 | 4.49 | 2 | 58.2 | 19.6 | 15.8 | 29.3 |
| 0 0 5 | 11.7907 | 7.49 | 2 | 56.7 | 6.7 | 16.2 | 11.2 |
| 0 0 6 | 9.8256 | 8.99 | 2 | 50.5 | 3.7 | 14.5 | 6.3 |
| 0 0 16 | 3.6846 | 24.13 | 2 | 217.0 | 9.0 | 50.4 | 10.7 |
| 1 0 −8 | 3.6426 | 24.42 | 2 | 376.9 | 26.5 | 17.0 | 1.2 |
| 0 1 −8 | 3.6356 | 24.46 | 2 | 361.9 | 24.3 | 13.6 | 0.8 |
| 0 1 8 | 3.6039 | 24.68 | 2 | 403.2 | 29.7 | 16.1 | 1.1 |
| 1 0 8 | 3.5991 | 24.72 | 2 | 425.3 | 32.9 | 20.0 | 1.6 |
| 1 0 −9 | 3.5323 | 25.19 | 2 | 570.4 | 56.9 | 52.9 | 10.9 |
| 0 1 −9 | 3.5253 | 25.24 | 2 | 589.1 | 60.4 | 55.1 | 11.8 |
| 0 1 9 | 3.4929 | 25.48 | 2 | 492.7 | 41.4 | 60.3 | 13.9 |
| 1 0 9 | 3.4878 | 25.52 | 2 | 467.6 | 37.2 | 57.1 | 12.4 |
| 0 0 17 | 3.4679 | 25.67 | 2 | 413.8 | 28.8 | 47.1 | 8.3 |
| 1 0 −10 | 3.4200 | 26.03 | 2 | 387.5 | 24.5 | 60.3 | 13.3 |
| 0 1 −10 | 3.4130 | 26.09 | 2 | 382.5 | 23.8 | 59.0 | 12.7 |
| 0 1 10 | 3.3803 | 26.34 | 2 | 481.0 | 36.8 | 72.0 | 18.5 |
| 1 0 10 | 3.3751 | 26.39 | 2 | 472.8 | 35.4 | 70.3 | 17.7 |
| 1 0 −11 | 3.3073 | 26.94 | 2 | 379.1 | 21.8 | 69.5 | 16.6 |
| 0 1 −11 | 3.3004 | 26.99 | 2 | 373.3 | 21.0 | 68.6 | 16.1 |
| 0 1 11 | 3.2679 | 27.27 | 2 | 424.2 | 26.6 | 71.5 | 17.1 |
| 1 0 11 | 3.2626 | 27.31 | 2 | 430.4 | 27.3 | 71.5 | 17.1 |
| 1 0 −12 | 3.1956 | 27.90 | 2 | 339.5 | 16.2 | 66.3 | 14.1 |
| 0 1 −12 | 3.1889 | 27.96 | 2 | 334.8 | 15.7 | 66.4 | 14.1 |
| 0 1 12 | 3.1568 | 28.25 | 2 | 306.7 | 12.9 | 57.0 | 10.2 |
| 1 0 12 | 3.1517 | 28.29 | 2 | 311.3 | 13.2 | 57.3 | 10.3 |
| 1 0 −13 | 3.0860 | 28.91 | 2 | 244.7 | 7.8 | 49.9 | 7.5 |
| 0 1 −13 | 3.0795 | 28.97 | 2 | 244.8 | 7.8 | 50.7 | 7.7 |
| 1 0 13 | 3.0432 | 29.32 | 2 | 171.7 | 3.7 | 34.4 | 3.5 |
| 0 0 20 | 2.9477 | 30.30 | 2 | 250.1 | 7.4 | 0.9 | 0.0 |
| 1 −1 0 | 2.9403 | 30.38 | 2 | 824.8 | 79.9 | 191.2 | 100.0 |
| 1 1 0 | 2.9376 | 30.40 | 2 | 923.7 | 100.0 | 183.1 | 91.6 |
| −1 1 1 | 2.9370 | 30.41 | 2 | 335.4 | 13.2 | 59.0 | 9.5 |
| 1 1 −1 | 2.9364 | 30.42 | 2 | 166.5 | 3.2 | 106.7 | 31.0 |
| 1 −1 1 | 2.9362 | 30.42 | 2 | 336.1 | 13.2 | 56.5 | 8.7 |
| 1 1 1 | 2.9314 | 30.47 | 2 | 248.8 | 7.2 | 16.7 | 0.8 |
| −1 1 2 | 2.9265 | 30.52 | 2 | 206.7 | 5.0 | 40.7 | 4.5 |
| 1 −1 2 | 2.9250 | 30.54 | 2 | 210.6 | 5.2 | 38.1 | 3.9 |
| 0 0 21 | 2.8073 | 31.85 | 2 | 316.6 | 10.6 | 8.4 | 0.2 |
| 0 0 22 | 2.6797 | 33.41 | 2 | 313.7 | 9.4 | 12.4 | 0.4 |
| 0 0 23 | 2.5632 | 34.98 | 2 | 247.1 | 5.3 | 10.6 | 0.2 |
| −1 1 16 | 2.3012 | 39.11 | 2 | 252.4 | 4.3 | 54.0 | 5.0 |
| 1 −1 16 | 2.2952 | 39.22 | 2 | 251.9 | 4.3 | 54.1 | 5.0 |
| 1 1 16 | 2.2780 | 39.53 | 2 | 220.1 | 3.2 | 87.2 | 12.8 |
| 1 1 −17 | 2.2607 | 39.84 | 2 | 408.9 | 10.9 | 40.7 | 2.8 |
| −1 1 17 | 2.2456 | 40.12 | 2 | 317.8 | 6.5 | 50.1 | 4.1 |
| 1 −1 17 | 2.2397 | 40.23 | 2 | 311.0 | 6.1 | 49.4 | 4.0 |
| 1 1 17 | 2.2228 | 40.55 | 2 | 270.0 | 4.6 | 8.5 | 0.1 |
| 1 1 19 | 2.1152 | 42.71 | 2 | 169.8 | 1.6 | 56.4 | 4.7 |
| 0 1 24 | 2.1052 | 42.93 | 2 | 297.4 | 4.9 | 73.5 | 7.9 |
| 1 0 24 | 2.1019 | 43.00 | 2 | 301.9 | 5.0 | 77.1 | 8.6 |
| 1 1 −20 | 2.0988 | 43.06 | 2 | 212.4 | 2.5 | 53.3 | 4.1 |
| −1 1 20 | 2.0845 | 43.37 | 2 | 270.9 | 3.9 | 75.8 | 8.2 |
| 1 −1 20 | 2.0789 | 43.50 | 2 | 267.3 | 3.8 | 73.2 | 7.6 |
| 2 0 0 | 2.0785 | 43.51 | 2 | 638.9 | 21.8 | 187.8 | 50.1 |
| 2 0 −1 | 2.0782 | 43.51 | 2 | 543.8 | 15.8 | 156.2 | 34.6 |
| 0 2 0 | 2.0778 | 43.52 | 2 | 762.4 | 31.0 | 230.1 | 75.1 |
| 0 2 −1 | 2.0772 | 43.53 | 2 | 418.7 | 9.3 | 123.4 | 21.6 |
| 2 0 1 | 2.0762 | 43.56 | 2 | 323.2 | 5.6 | 90.8 | 11.7 |
| 0 2 1 | 2.0757 | 43.57 | 2 | 299.7 | 4.8 | 93.2 | 12.3 |
| 2 0 −2 | 2.0754 | 43.57 | 2 | 279.5 | 4.2 | 79.1 | 8.9 |
| 0 2 −2 | 2.0741 | 43.60 | 2 | 284.6 | 4.3 | 84.9 | 10.2 |
| 0 2 2 | 2.0711 | 43.67 | 2 | 152.7 | 1.2 | 51.4 | 3.7 |
| 0 2 −3 | 2.0685 | 43.73 | 2 | 173.8 | 1.6 | 52.6 | 3.9 |
| 1 0 −25 | 2.0636 | 43.84 | 2 | 569.6 | 17.0 | 143.6 | 28.9 |
| 1 1 20 | 2.0631 | 43.85 | 2 | 342.6 | 6.2 | 91.3 | 11.7 |
| 0 1 −25 | 2.0600 | 43.92 | 2 | 566.9 | 16.8 | 143.8 | 28.9 |
| 1 1 −21 | 2.0472 | 44.21 | 2 | 304.2 | 4.8 | 91.7 | 11.6 |
| 0 1 25 | 2.0420 | 44.32 | 2 | 498.6 | 12.7 | 124.1 | 21.2 |
| 1 0 25 | 2.0389 | 44.40 | 2 | 501.9 | 12.8 | 122.2 | 20.5 |
| −1 1 21 | 2.0332 | 44.53 | 2 | 369.4 | 6.9 | 107.9 | 15.9 |
| 1 −1 21 | 2.0277 | 44.65 | 2 | 367.4 | 6.8 | 107.7 | 15.7 |
| 1 1 21 | 2.0124 | 45.01 | 2 | 420.1 | 8.7 | 114.2 | 17.5 |
| 1 1 −22 | 1.9969 | 45.38 | 2 | 357.7 | 6.2 | 116.1 | 17.8 |
| −1 1 22 | 1.9832 | 45.71 | 2 | 394.4 | 7.4 | 116.9 | 17.8 |
| 1 −1 22 | 1.9779 | 45.84 | 2 | 397.3 | 7.5 | 117.3 | 17.8 |
| 1 1 22 | 1.9631 | 46.21 | 2 | 394.0 | 7.2 | 110.1 | 15.5 |
| 1 1 −23 | 1.9480 | 46.59 | 2 | 350.5 | 5.6 | 113.1 | 16.1 |
| −1 1 23 | 1.9347 | 46.93 | 2 | 335.2 | 5.1 | 101.4 | 12.8 |
| 1 −1 23 | 1.9296 | 47.06 | 2 | 339.5 | 5.1 | 102.7 | 13.1 |
| 1 1 23 | 1.9151 | 47.43 | 2 | 280.7 | 3.5 | 85.2 | 8.9 |
| 1 1 −24 | 1.9005 | 47.82 | 2 | 276.6 | 3.3 | 86.8 | 9.1 |
| −1 1 24 | 1.8876 | 48.17 | 2 | 214.6 | 2.0 | 67.4 | 5.4 |
| 1 −1 24 | 1.8826 | 48.30 | 2 | 218.9 | 2.0 | 68.4 | 5.6 |
| −2 1 8 | 1.8065 | 50.48 | 2 | 347.0 | 4.6 | 32.5 | 1.2 |
| 1 −2 8 | 1.8040 | 50.56 | 2 | 320.3 | 3.9 | 26.6 | 0.8 |
| −1 2 8 | 1.8015 | 50.63 | 2 | 433.8 | 7.1 | 41.2 | 1.9 |
| 2 −1 8 | 1.7997 | 50.68 | 2 | 433.7 | 7.1 | 41.7 | 1.9 |
| 2 0 16 | 1.7996 | 50.69 | 2 | 320.5 | 3.9 | 49.1 | 2.6 |
| 2 1 −9 | 1.7958 | 50.80 | 2 | 438.1 | 7.2 | 40.5 | 1.8 |
| 1 2 −9 | 1.7946 | 50.84 | 2 | 487.4 | 8.9 | 46.4 | 2.3 |
| 0 2 −17 | 1.7904 | 50.96 | 2 | 323.0 | 3.9 | 57.3 | 3.6 |
| 0 0 33 | 1.7865 | 51.09 | 2 | 475.6 | 8.4 | 124.8 | 16.8 |
| −2 1 10 | 1.7775 | 51.36 | 2 | 270.8 | 2.7 | 59.4 | 3.8 |
| 2 1 −11 | 1.7651 | 51.75 | 2 | 257.2 | 2.4 | 60.5 | 3.9 |
| 1 2 10 | 1.7642 | 51.78 | 2 | 365.0 | 4.8 | 64.8 | 4.4 |
| 2 1 10 | 1.7637 | 51.80 | 2 | 352.9 | 4.5 | 66.4 | 4.6 |
| −2 1 11 | 1.7612 | 51.87 | 2 | 349.2 | 4.4 | 72.1 | 5.5 |
| 1 −2 11 | 1.7581 | 51.97 | 2 | 331.5 | 3.9 | 69.9 | 5.1 |
| −1 2 11 | 1.7550 | 52.07 | 2 | 309.1 | 3.4 | 63.5 | 4.2 |
| 2 −1 11 | 1.7525 | 52.15 | 2 | 312.2 | 3.4 | 65.5 | 4.5 |
| 2 1 −12 | 1.7480 | 52.29 | 2 | 286.4 | 2.9 | 65.7 | 4.5 |
| 1 2 11 | 1.7471 | 52.32 | 2 | 331.6 | 3.9 | 60.8 | 3.8 |
| 1 2 −12 | 1.7467 | 52.34 | 2 | 279.5 | 2.7 | 67.2 | 4.7 |
| 2 1 11 | 1.7465 | 52.34 | 2 | 330.0 | 3.8 | 62.9 | 4.1 |
| −2 1 12 | 1.7438 | 52.43 | 2 | 315.2 | 3.5 | 63.8 | 4.2 |
| 1 −2 12 | 1.7405 | 52.54 | 2 | 317.5 | 3.5 | 65.6 | 4.4 |
| 0 0 34 | 1.7339 | 52.75 | 2 | 289.1 | 2.9 | 77.9 | 6.2 |
| 1 0 −32 | 1.6931 | 54.12 | 2 | 284.5 | 2.6 | 65.6 | 4.2 |
| 0 1 −32 | 1.6906 | 54.21 | 2 | 282.6 | 2.6 | 64.5 | 4.1 |
| 0 1 32 | 1.6779 | 54.66 | 2 | 325.4 | 3.4 | 69.9 | 4.7 |
| 1 0 32 | 1.6756 | 54.74 | 2 | 326.9 | 3.4 | 70.8 | 4.8 |
| 1 0 −33 | 1.6497 | 55.67 | 2 | 306.5 | 2.9 | 68.0 | 4.3 |
| 0 1 −33 | 1.6474 | 55.76 | 2 | 303.1 | 2.8 | 67.8 | 4.3 |
| 0 1 33 | 1.6352 | 56.21 | 2 | 315.3 | 3.0 | 70.7 | 4.6 |
| 1 0 33 | 1.6330 | 56.29 | 2 | 319.4 | 3.0 | 71.5 | 4.7 |
| 1 1 −33 | 1.5381 | 60.11 | 2 | 391.1 | 3.9 | 118.5 | 11.7 |
| −1 1 33 | 1.5286 | 60.52 | 2 | 454.7 | 5.2 | 146.5 | 17.7 |
| 1 −1 33 | 1.5249 | 60.68 | 2 | 453.8 | 5.2 | 146.4 | 17.6 |
| 1 1 33 | 1.5149 | 61.13 | 2 | 390.4 | 3.8 | 123.7 | 12.4 |
| 1 1 −34 | 1.5045 | 61.59 | 2 | 350.1 | 3.0 | 96.2 | 7.4 |
| −1 2 24 | 1.4804 | 62.71 | 2 | 279.3 | 1.8 | 71.5 | 4.0 |
| 2 −1 24 | 1.4770 | 62.87 | 2 | 300.1 | 2.1 | 76.5 | 4.6 |
| 2 1 −25 | 1.4718 | 63.12 | 2 | 383.3 | 3.4 | 102.2 | 8.1 |
| 1 2 24 | 1.4709 | 63.16 | 2 | 349.0 | 2.8 | 97.8 | 7.4 |
| 1 2 −25 | 1.4704 | 63.18 | 2 | 374.3 | 3.2 | 100.1 | 7.8 |
| 2 −2 0 | 1.4701 | 63.20 | 2 | 212.2 | 1.0 | 83.4 | 5.4 |
| 2 1 24 | 1.4699 | 63.21 | 2 | 340.5 | 2.7 | 92.2 | 6.6 |
| −2 2 1 | 1.4698 | 63.21 | 2 | 407.2 | 3.8 | 126.3 | 12.4 |
| 2 −2 1 | 1.4696 | 63.22 | 2 | 403.0 | 3.7 | 123.5 | 11.8 |
| 2 2 −1 | 1.4690 | 63.25 | 2 | 179.5 | 0.7 | 70.0 | 3.8 |
| 2 2 0 | 1.4688 | 63.26 | 2 | 507.0 | 5.9 | 163.0 | 20.6 |
| −2 2 2 | 1.4685 | 63.28 | 2 | 267.6 | 1.6 | 87.6 | 5.9 |
| 2 2 −2 | 1.4682 | 63.29 | 2 | 279.5 | 1.8 | 81.5 | 5.1 |
| 2 −2 2 | 1.4681 | 63.29 | 2 | 269.2 | 1.7 | 85.3 | 5.6 |
| 2 2 1 | 1.4677 | 63.31 | 2 | 263.6 | 1.6 | 88.8 | 6.1 |
| 2 2 −3 | 1.4666 | 63.37 | 2 | 246.4 | 1.4 | 76.3 | 4.5 |
| −2 1 25 | 1.4659 | 63.40 | 2 | 393.8 | 3.5 | 111.2 | 9.5 |
| 1 −2 25 | 1.4621 | 63.59 | 2 | 375.9 | 3.2 | 105.7 | 8.6 |
| −1 2 25 | 1.4580 | 63.79 | 2 | 379.9 | 3.2 | 112.0 | 9.6 |
| 2 −1 25 | 1.4546 | 63.95 | 2 | 367.3 | 3.0 | 108.2 | 8.9 |
| 2 1 −26 | 1.4495 | 64.21 | 2 | 276.6 | 1.7 | 84.4 | 5.4 |
| 1 2 25 | 1.4485 | 64.25 | 2 | 252.7 | 1.4 | 72.7 | 4.0 |
| 1 2 −26 | 1.4481 | 64.28 | 2 | 291.2 | 1.9 | 87.5 | 5.8 |
| 2 1 25 | 1.4476 | 64.30 | 2 | 273.1 | 1.6 | 79.1 | 4.7 |
| 0 0 42 | 1.4037 | 66.57 | 2 | 230.2 | 1.1 | 75.0 | 4.1 |
| 0 0 43 | 1.3710 | 68.37 | 2 | 298.8 | 1.7 | 100.8 | 7.0 |
| 2 0 32 | 1.3692 | 68.47 | 2 | 213.8 | 0.9 | 87.8 | 5.3 |
| 0 2 −33 | 1.3615 | 68.91 | 2 | 310.2 | 1.8 | 87.1 | 5.2 |
| 0 2 33 | 1.3478 | 69.71 | 2 | 375.7 | 2.6 | 107.2 | 7.8 |
| 2 0 33 | 1.3455 | 69.85 | 2 | 369.3 | 2.5 | 89.6 | 5.4 |

### Limits

As a test, six supercells were drawn from the harmonic phonons' own distribution of displacements, with zero-point motion. This is the rms force that the harmonic constants miss in them, as a share of the whole, at the first of 100, 300 and 600 K where it passes 40%. The test's supercell is smaller than the phonons', and has harmonic constants of its own. A large share need not shift an element's mean frequency much.

| T (K) | All atoms of S3 | F | Xe | Hg |
| --- | --- | --- | --- | --- |
| 300 | 46% | 45% | 22% | 65% |

Texture, absorption, anomalous scattering and diffuse scattering are left out. Neutrons are strongly absorbed by natural Hg, and that absorption is left out. With the force constants interpolated between the supercell's own wave vectors, S3 has imaginary modes down to 1.50i THz, which are left out of any sum that meets them. At q = (1/2, 1/2, 0) in the conventional cell's reciprocal axes, interpolation gives 1.50i THz, and a supercell that holds that wave vector gives 1.49i THz. So the structure may distort when cold, and values that hang on the lowest modes are unsure. In S3 46% of the rms force at 300 K isn't harmonic, so its values at that temperature and above are rough. No separate long-range electric term is added to the phonons, so the splitting of longitudinal from transverse optical modes is missing at Γ and rough near it.

## Local structure and the atoms' vibrations of polymorph S3

The phonons here are calculated in the learned interatomic potential that was used for the structure search.

Total scattering and X-ray absorption fine structure see distances between atoms, blurred by vibration. Neighbours tend to move together, so the blur is less than their separate motions would give. For two atoms joined by the unit vector d, the mean square relative displacement is σ² = d·U₁·d + d·U₂·d − 2⟨(d·u₁)(d·u₂)⟩, where U is an atom's own mean square displacement and the last term is summed over all the phonons with their phases.

### Polymorph S3

The phonons are the learned potential's, from a supercell of 3564 atoms and a mesh of 16×16×2 wave vectors. Distances are those of its static structure, with no thermal expansion.

#### Near contacts

Each row is a set of contacts that symmetry makes equal, in the first shell of its two elements. Two elements are listed if their shortest distance is within 1.25 times the larger of their nearest-neighbour distances. A shell ends at the widest gap in their distances that begins within 1.35 times the shortest. σ² is in Å². The last column is the share of the two atoms' separate motion at 300 K that their moving together removes.

| Pair | Length (Å) | In the primitive cell | σ² at 20 K | σ² at 100 K | σ² at 200 K | σ² at 300 K | σ² at 450 K | σ² at 600 K | Correlation |
| --- | --- | --- | --- | --- | --- | --- | --- | --- | --- |
| Xe–F | 1.987 | 1 | 0.0020 | 0.0020 | 0.0021 | 0.0024 | 0.0030 | 0.0037 | 93% |
| Xe–F | 1.989 | 1 | 0.0020 | 0.0020 | 0.0021 | 0.0024 | 0.0030 | 0.0037 | 93% |
| Xe–F | 1.994 | 1 | 0.0020 | 0.0020 | 0.0021 | 0.0024 | 0.0030 | 0.0037 | 93% |
| Xe–F | 1.998 | 1 | 0.0020 | 0.0020 | 0.0021 | 0.0024 | 0.0030 | 0.0037 | 92% |
| Xe–F | 1.998 | 1 | 0.0020 | 0.0020 | 0.0021 | 0.0024 | 0.0030 | 0.0037 | 93% |
| Xe–F | 1.998 | 1 | 0.0020 | 0.0020 | 0.0021 | 0.0024 | 0.0030 | 0.0037 | 93% |
| Xe–F | 1.998 | 1 | 0.0020 | 0.0020 | 0.0021 | 0.0024 | 0.0030 | 0.0037 | 93% |
| Xe–F | 1.998 | 1 | 0.0020 | 0.0020 | 0.0021 | 0.0024 | 0.0030 | 0.0037 | 93% |
| Xe–F | 1.998 | 1 | 0.0020 | 0.0020 | 0.0021 | 0.0024 | 0.0030 | 0.0037 | 92% |
| Xe–F | 1.998 | 1 | 0.0020 | 0.0020 | 0.0021 | 0.0024 | 0.0030 | 0.0037 | 93% |
| Xe–F | 1.998 | 1 | 0.0020 | 0.0020 | 0.0021 | 0.0024 | 0.0030 | 0.0037 | 93% |
| Xe–F | 1.999 | 1 | 0.0020 | 0.0020 | 0.0021 | 0.0024 | 0.0030 | 0.0037 | 93% |
| Xe–F | 1.999 | 1 | 0.0020 | 0.0020 | 0.0021 | 0.0024 | 0.0030 | 0.0037 | 93% |
| Xe–F | 1.999 | 1 | 0.0020 | 0.0020 | 0.0021 | 0.0024 | 0.0030 | 0.0037 | 93% |
| Xe–F | 2.000 | 1 | 0.0020 | 0.0020 | 0.0021 | 0.0024 | 0.0030 | 0.0037 | 92% |
| Xe–F | 2.000 | 1 | 0.0020 | 0.0020 | 0.0021 | 0.0024 | 0.0030 | 0.0037 | 93% |
| Xe–F | 2.000 | 1 | 0.0020 | 0.0020 | 0.0021 | 0.0024 | 0.0030 | 0.0037 | 93% |
| Xe–F | 2.000 | 1 | 0.0020 | 0.0020 | 0.0021 | 0.0024 | 0.0030 | 0.0037 | 92% |
| Xe–F | 2.000 | 1 | 0.0020 | 0.0020 | 0.0021 | 0.0024 | 0.0030 | 0.0037 | 92% |
| Xe–F | 2.000 | 1 | 0.0020 | 0.0020 | 0.0021 | 0.0024 | 0.0030 | 0.0037 | 92% |
| Xe–F | 2.000 | 1 | 0.0020 | 0.0020 | 0.0021 | 0.0024 | 0.0030 | 0.0037 | 93% |
| Xe–F | 2.002 | 1 | 0.0020 | 0.0020 | 0.0021 | 0.0024 | 0.0030 | 0.0038 | 93% |
| Xe–F | 2.014 | 1 | 0.0021 | 0.0021 | 0.0023 | 0.0026 | 0.0034 | 0.0042 | 93% |
| Xe–F | 2.027 | 1 | 0.0022 | 0.0022 | 0.0024 | 0.0028 | 0.0036 | 0.0045 | 92% |
| Hg–F | 1.999 | 1 | 0.0020 | 0.0020 | 0.0022 | 0.0026 | 0.0034 | 0.0042 | 91% |
| Hg–F | 2.021 | 1 | 0.0022 | 0.0027 | 0.0034 | 0.0044 | 0.0060 | 0.0077 | 88% |
| Hg–F | 2.052 | 1 | 0.0023 | 0.0025 | 0.0030 | 0.0037 | 0.0050 | 0.0064 | 89% |
| Hg–F | 2.070 | 1 | 0.0025 | 0.0027 | 0.0032 | 0.0040 | 0.0054 | 0.0070 | 86% |
| Hg–F | 2.073 | 1 | 0.0025 | 0.0027 | 0.0033 | 0.0042 | 0.0057 | 0.0074 | 86% |
| Hg–F | 2.077 | 1 | 0.0026 | 0.0028 | 0.0035 | 0.0045 | 0.0062 | 0.0079 | 85% |
| Hg–F | 2.078 | 1 | 0.0026 | 0.0030 | 0.0039 | 0.0050 | 0.0069 | 0.0089 | 83% |
| Hg–F | 2.079 | 1 | 0.0026 | 0.0029 | 0.0036 | 0.0046 | 0.0064 | 0.0082 | 84% |
| Hg–F | 2.084 | 1 | 0.0027 | 0.0032 | 0.0043 | 0.0056 | 0.0078 | 0.0101 | 82% |
| Hg–F | 2.145 | 1 | 0.0036 | 0.0060 | 0.0096 | 0.0136 | 0.0198 | 0.0260 | 69% |
| Hg–F | 2.170 | 1 | 0.0050 | 0.0120 | 0.0215 | 0.0315 | 0.0466 | 0.0619 | 48% |
| Hg–F | 2.202 | 1 | 0.0046 | 0.0090 | 0.0154 | 0.0223 | 0.0329 | 0.0435 | 50% |

Where a shell is narrow, a measurement sees its thermal σ² and the static variance of its lengths added together. By kind, and split at any gap of over 0.2 Å, these are:

| Pair | Contacts in the primitive cell | Mean length (Å) | Static variance (Å²) | Thermal σ² at 20 K (Å²) | At 300 K | Range of lengths (Å) | Range of σ² at 300 K |
| --- | --- | --- | --- | --- | --- | --- | --- |
| Xe–F | 24 | 2.000 | 0.0001 | 0.0020 | 0.0024 | 1.987 to 2.027 | 0.0024 to 0.0028 |
| Hg–F | 12 | 2.087 | 0.0031 | 0.0029 | 0.0088 | 1.999 to 2.202 | 0.0026 to 0.0315 |

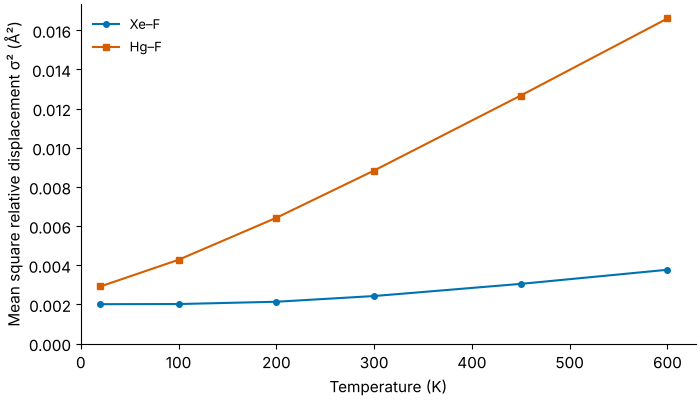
The mean σ² of each kind of near contact in S3. A stiff bond has a small value that rises slowly.

#### Pair distribution

Every pair within 13.5 Å adds a Gaussian of variance σ² at its distance. With ρᵢⱼ(r) the pairs of two elements per Å and per atom, each counted from both of its atoms, ρ the atoms per Å³ and w an element's weight, G(r) = Σ wᵢ·wⱼ·ρᵢⱼ(r)/(⟨w⟩²·r) − 4πr·ρ. Here ρ = 1/18.121. For X-rays w is taken as the atomic number, and for neutrons it is the natural element's scattering length in pymatgen's table. At 300 K, in 1/Å²:

| r (Å) | X-rays | neutrons |
| --- | --- | --- |
| 1.20 | −0.83 | −0.83 |
| 1.30 | −0.90 | −0.90 |
| 1.40 | −0.97 | −0.97 |
| 1.50 | −1.04 | −1.04 |
| 1.60 | −1.11 | −1.11 |
| 1.70 | −1.18 | −1.17 |
| 1.80 | −1.24 | −1.23 |
| 1.90 | −0.87 | −0.76 |
| 2.00 | 1.78 | 2.55 |
| 2.10 | −0.23 | 0.55 |
| 2.20 | −1.11 | −0.76 |
| 2.30 | −1.12 | −0.72 |
| 2.40 | −0.87 | −0.16 |
| 2.50 | −0.64 | 0.43 |
| 2.60 | −0.72 | 0.60 |
| 2.70 | −1.02 | 0.52 |
| 2.80 | −1.25 | 0.57 |
| 2.90 | −1.27 | 0.66 |
| 3.00 | −1.10 | 0.60 |
| 3.10 | −0.79 | 0.45 |
| 3.20 | −0.55 | 0.25 |
| 3.30 | −0.65 | −0.12 |
| 3.40 | −1.07 | −0.65 |
| 3.50 | −1.44 | −1.10 |
| 3.60 | −1.33 | −1.20 |
| 3.70 | −0.37 | −0.85 |
| 3.80 | 1.88 | 0.09 |
| 3.90 | 4.74 | 1.44 |
| 4.00 | 5.83 | 2.32 |
| 4.10 | 4.43 | 1.58 |
| 4.20 | 2.55 | 1.05 |
| 4.30 | 1.71 | 1.19 |
| 4.40 | 2.28 | 1.78 |
| 4.50 | 3.31 | 2.34 |
| 4.60 | 3.15 | 2.27 |
| 4.70 | 1.57 | 1.51 |
| 4.80 | −0.17 | 0.52 |
| 4.90 | −1.25 | −0.20 |
| 5.00 | −1.80 | −0.62 |
| 5.10 | −2.12 | −1.00 |
| 5.20 | −2.32 | −1.43 |
| 5.30 | −2.42 | −1.79 |
| 5.40 | −2.44 | −1.92 |
| 5.50 | −2.16 | −1.70 |
| 5.60 | −1.33 | −1.09 |
| 5.70 | −0.25 | −0.33 |
| 5.80 | 0.31 | 0.13 |
| 5.90 | −0.01 | 0.18 |
| 6.00 | −0.64 | 0.19 |
| 6.10 | −0.89 | 0.53 |
| 6.20 | −0.74 | 1.09 |
| 6.30 | −0.53 | 1.50 |
| 6.40 | −0.38 | 1.57 |
| 6.50 | −0.08 | 1.45 |
| 6.60 | 0.59 | 1.39 |
| 6.70 | 1.41 | 1.41 |
| 6.80 | 1.96 | 1.42 |
| 6.90 | 2.22 | 1.40 |
| 7.00 | 2.38 | 1.36 |
| 7.10 | 2.37 | 1.14 |
| 7.20 | 2.14 | 0.68 |
| 7.30 | 1.68 | 0.13 |
| 7.40 | 1.00 | −0.34 |
| 7.50 | 0.12 | −0.68 |
| 7.60 | −0.65 | −0.86 |
| 7.70 | −0.88 | −0.79 |
| 7.80 | −0.41 | −0.44 |
| 7.90 | 0.32 | 0.00 |
| 8.00 | 0.71 | 0.26 |

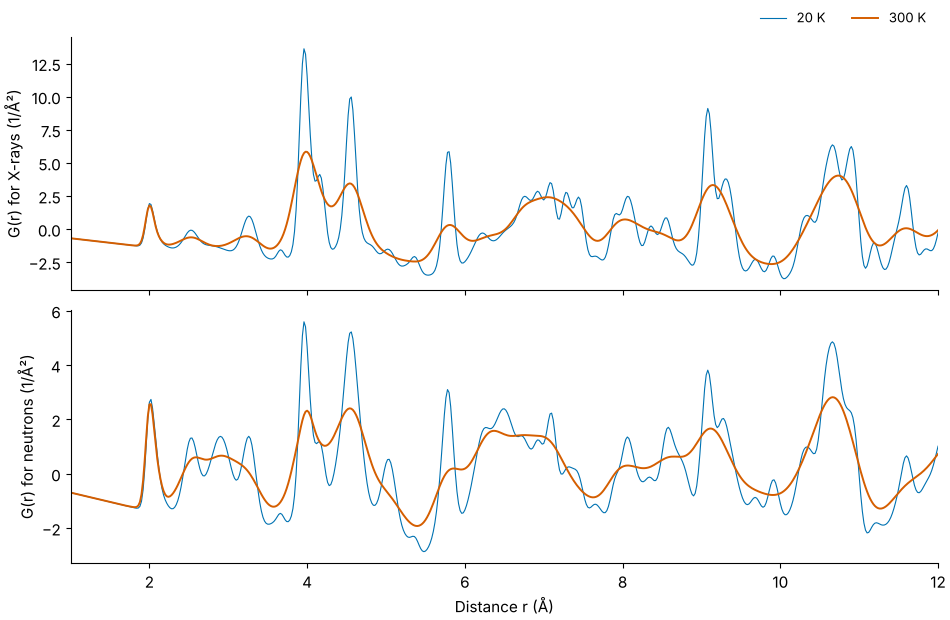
The reduced pair distribution function of S3 at 20 and 300 K, weighted for X-rays and for neutrons. The peaks' widths come from harmonic vibration alone, with no instrument's blur.

#### Kinetic energies and isotopes

An atom's kinetic energy K is half of its share of every mode's energy, and its mean force constant is its mass times its mean square angular frequency. K exceeds the classical 3kT/2 by an amount that, when hot, goes as the force constant over the mass, so among one element's sites the stiffest draws the heavy isotopes most. Modes too soft to count elsewhere are given their classical energy here. For a nominal isotope one unit heavier than the element's mean mass m, whether or not it has one, ln β = (K/kT − 3/2)/(m + 1), to first order in the mass. For the first site below at 300 K that is (45.461/25.852 − 1.5)/(19.00 + 1) = 12.93×10⁻³. Between two phases at equilibrium the difference of their 1000 ln β is the vibrational part of the fractionation, per thousand. In the heaviest elements the nucleus's size matters more.

| Element | Atoms | Nearest neighbour (Å) | K at 20 K (meV) | K at 300 K | K at 600 K | Force constant (N/m) | 1000 ln β at 300 K | At 600 K |
| --- | --- | --- | --- | --- | --- | --- | --- | --- |
| F | 1 | 2.000 | 24.198 | 45.461 | 81.087 | 108 | 12.93 | 3.41 |
| F | 1 | 1.998 | 24.248 | 45.494 | 81.106 | 109 | 12.99 | 3.43 |
| F | 1 | 2.000 | 24.195 | 45.459 | 81.086 | 108 | 12.92 | 3.41 |
| F | 1 | 1.998 | 24.246 | 45.494 | 81.105 | 109 | 12.99 | 3.43 |
| F | 1 | 2.000 | 24.199 | 45.461 | 81.087 | 108 | 12.93 | 3.41 |
| F | 1 | 1.998 | 24.251 | 45.499 | 81.108 | 109 | 13.00 | 3.44 |
| F | 1 | 2.000 | 24.198 | 45.462 | 81.087 | 109 | 12.93 | 3.41 |
| F | 1 | 1.998 | 24.245 | 45.492 | 81.104 | 109 | 12.99 | 3.43 |
| F | 1 | 2.000 | 24.198 | 45.461 | 81.087 | 108 | 12.93 | 3.41 |
| F | 1 | 1.998 | 24.248 | 45.494 | 81.105 | 109 | 12.99 | 3.43 |
| F | 1 | 2.000 | 24.197 | 45.461 | 81.087 | 108 | 12.93 | 3.41 |
| F | 1 | 1.998 | 24.248 | 45.494 | 81.105 | 109 | 12.99 | 3.43 |
| F | 1 | 1.999 | 24.112 | 45.447 | 81.080 | 108 | 12.90 | 3.41 |
| F | 1 | 1.989 | 24.368 | 45.577 | 81.154 | 111 | 13.15 | 3.48 |
| F | 1 | 2.000 | 24.177 | 45.444 | 81.077 | 108 | 12.89 | 3.41 |
| F | 1 | 1.999 | 24.220 | 45.479 | 81.097 | 109 | 12.96 | 3.42 |
| F | 1 | 1.998 | 24.245 | 45.492 | 81.104 | 109 | 12.99 | 3.43 |
| F | 1 | 1.999 | 24.199 | 45.464 | 81.088 | 109 | 12.93 | 3.42 |
| F | 1 | 2.073 | 23.582 | 44.531 | 80.552 | 92 | 11.13 | 2.90 |
| F | 1 | 2.077 | 23.426 | 44.452 | 80.509 | 90 | 10.98 | 2.86 |
| F | 1 | 2.052 | 23.899 | 44.792 | 80.699 | 96 | 11.63 | 3.04 |
| F | 1 | 2.070 | 23.803 | 44.589 | 80.582 | 92 | 11.24 | 2.93 |
| F | 1 | 2.014 | 25.688 | 45.741 | 81.214 | 112 | 13.47 | 3.54 |
| F | 1 | 1.999 | 22.533 | 45.075 | 80.898 | 103 | 12.18 | 3.23 |
| F | 1 | 2.170 | 23.817 | 44.388 | 80.455 | 88 | 10.85 | 2.80 |
| F | 1 | 2.407 | 20.252 | 42.740 | 79.585 | 62 | 7.66 | 1.96 |
| F | 1 | 2.084 | 23.009 | 44.364 | 80.464 | 89 | 10.81 | 2.81 |
| F | 1 | 2.145 | 21.602 | 43.571 | 80.032 | 75 | 9.27 | 2.39 |
| F | 1 | 2.079 | 23.343 | 44.423 | 80.493 | 90 | 10.92 | 2.84 |
| F | 1 | 2.078 | 23.404 | 44.451 | 80.509 | 90 | 10.97 | 2.86 |
| F | 1 | 2.002 | 24.139 | 45.425 | 81.066 | 108 | 12.86 | 3.39 |
| F | 1 | 1.998 | 24.227 | 45.474 | 81.094 | 109 | 12.95 | 3.42 |
| F | 1 | 1.987 | 24.389 | 45.592 | 81.163 | 111 | 13.18 | 3.49 |
| F | 1 | 1.994 | 24.230 | 45.545 | 81.136 | 110 | 13.09 | 3.46 |
| F | 1 | 2.021 | 21.567 | 44.682 | 80.681 | 96 | 11.42 | 3.02 |
| F | 1 | 2.027 | 25.017 | 45.363 | 81.005 | 106 | 12.74 | 3.34 |
| Xe | 1 | 1.998 | 10.880 | 40.824 | 78.630 | 228 | 0.60 | 0.16 |
| Xe | 1 | 1.998 | 10.879 | 40.824 | 78.630 | 228 | 0.60 | 0.16 |
| Xe | 1 | 1.989 | 10.749 | 40.758 | 78.594 | 220 | 0.58 | 0.15 |
| Xe | 1 | 1.998 | 10.880 | 40.824 | 78.630 | 228 | 0.60 | 0.16 |
| Xe | 1 | 1.998 | 10.880 | 40.824 | 78.630 | 228 | 0.60 | 0.16 |
| Xe | 1 | 1.998 | 10.880 | 40.824 | 78.630 | 228 | 0.60 | 0.16 |
| Xe | 1 | 1.999 | 10.851 | 40.821 | 78.629 | 227 | 0.60 | 0.16 |
| Xe | 1 | 1.998 | 10.878 | 40.822 | 78.629 | 227 | 0.60 | 0.16 |
| Xe | 1 | 1.998 | 10.879 | 40.824 | 78.630 | 228 | 0.60 | 0.16 |
| Xe | 1 | 1.998 | 10.879 | 40.822 | 78.629 | 227 | 0.60 | 0.16 |
| Xe | 1 | 1.994 | 10.847 | 40.825 | 78.631 | 228 | 0.60 | 0.16 |
| Xe | 1 | 1.987 | 10.779 | 40.735 | 78.580 | 217 | 0.57 | 0.15 |
| Hg | 1 | 2.070 | 8.408 | 39.893 | 78.135 | 186 | 0.21 | 0.06 |
| Hg | 1 | 1.999 | 8.439 | 40.057 | 78.228 | 218 | 0.25 | 0.06 |
| Hg | 1 | 2.145 | 7.873 | 39.620 | 77.986 | 138 | 0.16 | 0.04 |
| Hg | 1 | 2.078 | 8.281 | 39.852 | 78.112 | 179 | 0.21 | 0.05 |
| Hg | 1 | 2.077 | 8.378 | 39.874 | 78.124 | 183 | 0.21 | 0.05 |
| Hg | 1 | 2.021 | 7.949 | 39.810 | 78.092 | 173 | 0.20 | 0.05 |

### Limits

As a test, six supercells were drawn from the harmonic phonons' own distribution of displacements, with zero-point motion. This is the rms force that the harmonic constants miss in them, as a share of the whole, at the first of 100, 300 and 600 K where it passes 40%. The test's supercell is smaller than the phonons', and has harmonic constants of its own. A large share need not shift an element's mean frequency much.

| T (K) | All atoms of S3 | F | Xe | Hg |
| --- | --- | --- | --- | --- |
| 300 | 46% | 45% | 22% | 65% |

The motion is harmonic, so the peaks are symmetric. These values have no error bar of their own. With the force constants interpolated between the supercell's own wave vectors, S3 has imaginary modes down to 1.50i THz, which are left out of any sum that meets them. At q = (1/2, 1/2, 0) in the conventional cell's reciprocal axes, interpolation gives 1.50i THz, and a supercell that holds that wave vector gives 1.49i THz. So the structure may distort when cold, and values that hang on the lowest modes are unsure. In S3 46% of the rms force at 300 K isn't harmonic, so its values at that temperature and above are rough. No separate long-range electric term is added to the phonons, so the splitting of longitudinal from transverse optical modes is missing at Γ and rough near it. Neutrons are strongly absorbed by natural Hg, and that absorption is left out.

## Optical properties of HgXe2F6 in polymorph S3

It is one ordered structure, in space group P1.

#### Set-up

The cell has 54 atoms, and these vectors in Å, which fix the axes x, y and z and all fractional coordinates: a₁ = (4.0361, 0.0002, -0.0066); a₂ = (-0.0025, 4.0768, -0.0013); a₃ = (-0.8412, -0.6863, 58.8375). The ground state is that of r²SCAN+rVV10 in VASP, at 600 eV on a 4×4×1 mesh, with 468 valence electrons.

```
       N       E                     dE             d eps       ncg     rms          rms(c)
DAV:   1    -0.725888733452E+03   -0.72589E+03   -0.96681E+00  7404   0.141E+01    0.376E+00
DAV:   2    -0.725683667705E+03    0.20507E+00   -0.10676E+00  8344   0.666E+00    0.198E+00
DAV:   3    -0.725679546304E+03    0.41214E-02   -0.22905E-01  8356   0.197E+00    0.126E+00
DAV:   4    -0.725679640332E+03   -0.94028E-04   -0.51285E-02  8456   0.143E+00    0.589E-01
DAV:   5    -0.725678297503E+03    0.13428E-02   -0.36288E-03  8204   0.323E-01    0.247E-01
DAV:   6    -0.725678033158E+03    0.26434E-03   -0.28146E-03  8384   0.277E-01    0.880E-02
DAV:   7    -0.725678206770E+03   -0.17361E-03   -0.25507E-04  7720   0.666E-02    0.373E-02
DAV:   8    -0.725678228058E+03   -0.21288E-04   -0.32879E-05  4088   0.325E-02    0.188E-02
DAV:   9    -0.725678245934E+03   -0.17876E-04   -0.10436E-05  3664   0.232E-02    0.728E-03
DAV:  10    -0.725678244741E+03    0.11926E-05   -0.77211E-06  3576   0.132E-02
   1 F= -.72567824E+03 E0= -.72567824E+03  d E =-.411911E-64
```

Its density was then held while many empty bands were found on other meshes. ε₂ is the sum of the squared dipoles of all the vertical transitions at each energy, broadened by Gaussians of 0.1 eV, since tetrahedra need too much memory in so large a cell. This treats electrons and holes as independent, so it has no excitons, no local fields and no transitions that need a phonon. These are the optical run's main settings.

```
ENCUT = 600
NBANDS = 506
ISMEAR = 0
SIGMA = 0.1
METAGGA = R2SCAN
LUSE_VDW = True
BPARAM = 11.95
CPARAM = 0.0093
ICHARG = 11
LOPTICS = True
OMEGAMAX = 120
NEDOS = 12001
CSHIFT = 1e-06
```

#### Convergence

Both meshes are moved off Γ by half a step, along each axis that has more than one point. A point that lies right on a light band's edge gives that edge too much weight, and here the edge is at Γ.

On the 4×3×1 mesh VASP's real part begins with the static tensor:

```
  frequency dependent      REAL DIELECTRIC FUNCTION (independent particle, no local field effects) density-density
     E(ev)        X           Y           Z
    0.000000    2.537998    2.517407    4.590741
```

On the 5×4×1 mesh VASP's real part begins with the static tensor:

```
  frequency dependent      REAL DIELECTRIC FUNCTION (independent particle, no local field effects) density-density
     E(ev)        X           Y           Z
    0.000000    2.547653    2.536982    4.594063
```

| Mesh | Distinct points | Bands | Complete to (eV) | Least direct gap (eV) | ε₁(0) along x | Along y | Along z | Mean |
| --- | --- | --- | --- | --- | --- | --- | --- | --- |
| 4×3×1 | 6 | 512 | 25.17 | 2.361 | 2.538 | 2.517 | 4.590 | 3.215 |
| 5×4×1 | 10 | 512 | 25.23 | 2.048 | 2.548 | 2.537 | 4.594 | 3.226 |

A run is complete up to its top band's lowest level, measured from the valence top. VASP rounds the number of bands up to suit its processors, so two meshes can have unlike numbers. The finer mesh is the one used from here on. As a check, the static limit was also summed directly from the dipoles at the mesh's points, as ε = 1 + (8π e²/V) Σ w r²/ΔE, where r² is the squared dipole as a mean over x, y and z, with e² = 14.400 eV Å, V = 968.11 Å³ and w each point's weight with its spins. That gives 3.226, against 3.226 from VASP. Up to 23 eV, where both runs are complete, this sum is 3.145 on the coarser mesh and 3.155 on the finer. The table shows how this sum and the oscillator strengths build up with the transitions' energy.

| Up to (eV) | ε₁(0) so far | Electrons' worth of strength |
| --- | --- | --- |
| 3 | 1.036 | 0.14 |
| 4 | 1.099 | 0.72 |
| 5 | 1.232 | 2.63 |
| 6 | 1.738 | 14.02 |
| 7 | 2.072 | 23.49 |
| 8 | 2.147 | 26.41 |
| 9 | 2.181 | 28.13 |
| 10 | 2.248 | 32.47 |
| 12 | 2.439 | 48.51 |
| 14 | 2.774 | 88.10 |
| 16 | 2.937 | 113.20 |
| 18 | 3.020 | 129.97 |
| 20 | 3.088 | 147.04 |
| 22 | 3.136 | 162.00 |
| 24 | 3.175 | 176.48 |
| 26 | 3.205 | 189.34 |
| 28 | 3.218 | 196.13 |
| 30 | 3.222 | 198.69 |
| all | 3.226 | 205.45 |

A complete set of bands would give about the cell's 468 electrons, so 263 are missing, all in transitions above 25.23 eV. One electron's strength at the energy ΔE adds (4π e² ħ²/mV)/ΔE² = 1.42 eV²/ΔE² to the static permittivity. So the permittivity here is too low, by at most 263 × 1.42/25.23² = 0.59, and by less as far as those transitions lie higher.

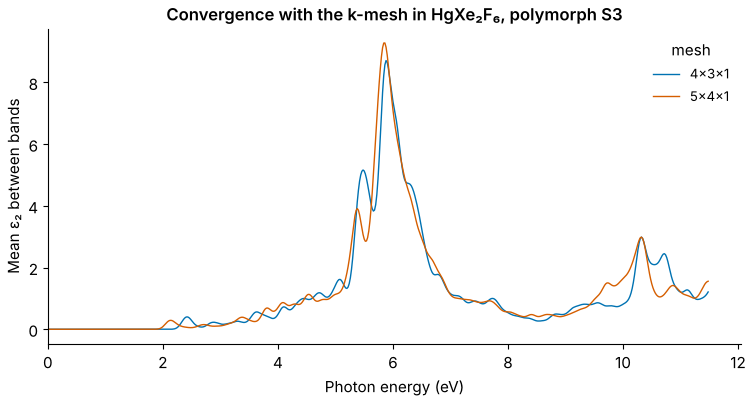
The mean ε₂ of transitions between bands on each k-mesh, as calculated, with no shift and no further smoothing.

#### The gap

The band edges were sought on the finer mesh and in a further run at the held density, at Γ and at the band edges' own points. These are VASP's levels in eV round the gap, where the edges and the least direct gap lie.

```
 k-point     2 :       0.0000    0.5000    0.0000
  band No.  band energies     occupation
    233      -0.8090      2.00000
    234      -0.6304      2.00000
    235       2.7786      0.00000
    236       2.8313      0.00000
 k-point     3 :       0.0000    0.0000    0.0000
  band No.  band energies     occupation
    233      -0.7567      2.00000
    234      -0.7370      2.00000
    235       0.7572      0.00000
    236       1.4230      0.00000
```

So r²SCAN+rVV10 has the valence top at (0, 0.5, 0) and the conduction bottom at Γ, and its gap is 0.7572 − (-0.6304) = 1.388 eV. The least direct gap is 1.494 eV, at Γ.

A semilocal functional tends to make gaps too narrow, so the levels were calculated again in the hybrid HSE06. A gap needs fewer k-points than a spectrum does. It was run at 500 eV on a 2×2×1 mesh, with the band edges' own points added at no weight where the mesh lacks them. r²SCAN was run first with the same settings and no rVV10, to give the starting orbitals and a gap to compare with.

```
 k-point     3 :       0.0000    0.5000    0.0000
  band No.  band energies     occupation
    233      -0.7691      2.00000
    234      -0.6297      2.00000
    235       2.8002      0.00000
    236       2.8509      0.00000
 k-point     1 :       0.0000    0.0000    0.0000
  band No.  band energies     occupation
    233      -0.7442      2.00000
    234      -0.7249      2.00000
    235       0.8412      0.00000
    236       1.4849      0.00000
```

Its gap is 0.8412 − (-0.6297) = 1.471 eV, and its least direct gap among these few points 1.566 eV. The hybrid then took these settings and cycles.

```
ENCUT = 500
NBANDS = 252
GGA = PE
LHFCALC = True
HFSCREEN = 0.20787
PRECFOCK = Fast
```

```
       N       E                     dE             d eps       ncg     rms          rms(c)
DAV:   1    -0.162579988770E+03   -0.16258E+03   -0.83995E+00  2376   0.995E+00    0.601E+00
DAV:   2    -0.162694848844E+03   -0.11486E+00   -0.60183E-01  2908   0.307E+00    0.508E+00
DAV:   3    -0.162683167773E+03    0.11681E-01   -0.25900E-02  2564   0.744E-01    0.396E+00
DAV:   4    -0.162676351663E+03    0.68161E-02   -0.82814E-03  2232   0.360E-01    0.298E+00
DAV:   5    -0.162673576150E+03    0.27755E-02   -0.26422E-03  1220   0.200E-01    0.220E+00
DAV:   6    -0.162672171249E+03    0.14049E-02   -0.11103E-03  1008   0.162E-01    0.164E+00
DAV:   7    -0.162671487746E+03    0.68350E-03   -0.91841E-04  1008   0.143E-01    0.121E+00
DAV:   8    -0.162671177036E+03    0.31071E-03   -0.59502E-04  1008   0.119E-01
   1 F= -.16267118E+03 E0= -.16267118E+03  d E =-.891277E-41
```

These are its levels at every point that was run.

```
 k-point     1 :       0.0000    0.0000    0.0000
  band No.  band energies     occupation
    233      -1.5079      2.00000
    234      -1.4898      2.00000
    235       1.2653      0.00000
    236       1.9203      0.00000
 k-point     2 :       0.5000    0.0000    0.0000
  band No.  band energies     occupation
    233      -1.8228      2.00000
    234      -1.4907      2.00000
    235       3.3069      0.00000
    236       3.3677      0.00000
 k-point     3 :       0.0000    0.5000    0.0000
  band No.  band energies     occupation
    233      -1.6560      2.00000
    234      -1.4452      2.00000
    235       3.2895      0.00000
    236       3.3437      0.00000
 k-point     4 :       0.5000    0.5000    0.0000
  band No.  band energies     occupation
    233      -1.8031      2.00000
    234      -1.7318      2.00000
    235       3.2497      0.00000
    236       3.2954      0.00000
```

The valence top lies at (0, 0.5, 0) and the conduction bottom at Γ, so the gap is 1.2653 − (-1.4452) = 2.711 eV. Among these points the least direct gap is 2.755 eV, at Γ. At the same settings the hybrid thus changes the gap by +1.240 eV. Those settings, with no rVV10, a lower cutoff and fewer points, take the gap from r²SCAN+rVV10's 1.388 to 1.471 eV, which no error bar here covers. Against the gap of the spectrum's own bands, HSE06's lies 2.7105 − 1.3876 = 1.3229 eV higher. Moving all their empty levels up by that puts their least direct gap at 1.494 + 1.323 = 2.82 eV.

For an error bar both were run again on a 1×1×1 mesh. First r²SCAN, then HSE06:

```
 k-point     2 :       0.0000    0.5000    0.0000
  band No.  band energies     occupation
    233      -0.3312      2.00000
    234      -0.2869      2.00000
    235       3.0685      0.00000
    236       3.0977      0.00000
 k-point     1 :       0.0000    0.0000    0.0000
  band No.  band energies     occupation
    233      -0.4803      2.00000
    234      -0.3353      2.00000
    235       1.1698      0.00000
    236       1.7412      0.00000
```

```
 k-point     2 :       0.0000    0.5000    0.0000
  band No.  band energies     occupation
    233      -1.0078      2.00000
    234      -0.9981      2.00000
    235       3.5731      0.00000
    236       3.6099      0.00000
 k-point     1 :       0.0000    0.0000    0.0000
  band No.  band energies     occupation
    233      -1.3771      2.00000
    234      -1.2708      2.00000
    235       1.5936      0.00000
    236       2.1653      0.00000
```

Here the gaps are 1.1698 − (-0.2869) = 1.457 eV and 1.5936 − (-0.9981) = 2.592 eV, so the hybrid's change is +1.135 eV. HSE06's gaps on the two meshes differ by |2.7105 − 2.5917| = 0.1188 eV.

Heavy atoms' orbitals make up part of the band edges, so r²SCAN was also run with spinors and spin–orbit coupling, self-consistently on a 3×3×1 mesh with the band edges' own points added. These are the edges without the coupling, and then with it, where each level holds one electron.

```
 k-point     6 :       0.0000    0.5000    0.0000
  band No.  band energies     occupation
    233      -0.8016      2.00000
    234      -0.6258      2.00000
    235       2.7904      0.00000
    236       2.8435      0.00000
 k-point     1 :       0.0000    0.0000    0.0000
  band No.  band energies     occupation
    233      -0.7553      2.00000
    234      -0.7351      2.00000
    235       0.8082      0.00000
    236       1.4665      0.00000
```

```
 k-point     1 :       0.0000    0.0000    0.0000
  band No.  band energies     occupation
    465      -0.4586      1.00000
    466      -0.4586      1.00000
    467      -0.4067      1.00000
    468      -0.4067      1.00000
    469       0.8237      0.00000
    470       0.8237      0.00000
    471       1.4833      0.00000
    472       1.4833      0.00000
```

The gap goes from 0.8082 − (-0.6258) = 1.434 eV to 0.8237 − (-0.4067) = 1.230 eV, a change of -0.204 eV. Added to HSE06's gap, that gives 2.51 eV. The spectrum below leaves the coupling out.

#### Which transitions are allowed

A transition's oscillator strength along an axis is f = ΔE |r|² / (ħ²/2m), with r the dipole between its two states, read from VASP's file WAVEDER. It is added up over degenerate levels, for one spin. ħ²/2m is 3.810 eV Å². Here and below, physical constants are CODATA's. V1 is the highest filled band and C1 the lowest empty one. Here a transition counts as allowed if f reaches 0.05 along some axis, as forbidden if it stays under 0.001, and as weak in between. These are the lowest at the points of the further run, among those from at most the 11 highest filled bands to at most the 7 lowest empty ones, with r²SCAN+rVV10's own energies.

At (-0.1, 0.125, 0):

| ΔE (eV) | From | To | r² along x, y, z (Å²) | f along x | f along y | f along z | Kind |
| --- | --- | --- | --- | --- | --- | --- | --- |
| 2.048 | V1 (Xe p 57% and F p 42%) | C1 (Hg s 50%, F p 28% and F s 12%) | 0.0006, 0.0020, 0.0031 | 0.0003 | 0.0010 | 0.0017 | weak |
| 2.087 | V2 (F p 51%, Hg d 26% and Xe p 19%) | C1 (Hg s 50%, F p 28% and F s 12%) | 0.0037, 0.1736, 0.0775 | 0.0020 | 0.0951 | 0.0424 | allowed |
| 2.101 | V3 (F p 47%, Xe p 37% and Hg d 14%) | C1 (Hg s 50%, F p 28% and F s 12%) | 0.0002, 0.1565, 0.0066 | 0.0001 | 0.0863 | 0.0037 | allowed |
| 2.148 | V4 (F p 47%, Xe p 41% and Hg d 10%) | C1 (Hg s 50%, F p 28% and F s 12%) | 0.0165, 0.0083, 0.0255 | 0.0093 | 0.0046 | 0.0144 | weak |
| 2.180 | V5 (F p 52%, Hg d 26% and Xe p 18%) | C1 (Hg s 50%, F p 28% and F s 12%) | 0.0268, 0.0368, 0.0757 | 0.0154 | 0.0210 | 0.0433 | weak |
| 2.189 | V6 (F p 50%, Xe p 25% and Hg d 21%) | C1 (Hg s 50%, F p 28% and F s 12%) | 0.0290, 0.0141, 0.1229 | 0.0167 | 0.0081 | 0.0706 | allowed |
| 2.245 | V7 (Xe p 49% and F p 45%) | C1 (Hg s 50%, F p 28% and F s 12%) | 0.0179, 0.0056, 0.0119 | 0.0106 | 0.0033 | 0.0070 | weak |
| 2.263 | V8 (Xe p 52% and F p 44%) | C1 (Hg s 50%, F p 28% and F s 12%) | 0.0091, 0.0030, 0.0119 | 0.0054 | 0.0018 | 0.0070 | weak |
| 2.295 | V9 (F p 48%, Xe p 36% and Hg d 15%) | C1 (Hg s 50%, F p 28% and F s 12%) | 0.0009, 0.0163, 0.0044 | 0.0006 | 0.0098 | 0.0026 | weak |
| 2.318 | V10 (F p 50%, Xe p 29% and Hg d 18%) | C1 (Hg s 50%, F p 28% and F s 12%) | 0.0196, 0.0234, 0.0016 | 0.0119 | 0.0143 | 0.0010 | weak |
| 2.336 | V11 (F p 48% and Xe p 41%) | C1 (Hg s 50%, F p 28% and F s 12%) | 0.0060, 0.0089, 0.0000 | 0.0037 | 0.0054 | 0.0000 | weak |
| 2.601 | V1 (Xe p 57% and F p 42%) | C2 (Hg s 35%, F p 34% and Xe p 11%) | 0.0027, 0.0037, 0.0005 | 0.0018 | 0.0025 | 0.0003 | weak |

At (0, 0.5, 0):

| ΔE (eV) | From | To | r² along x, y, z (Å²) | f along x | f along y | f along z | Kind |
| --- | --- | --- | --- | --- | --- | --- | --- |
| 3.409 | V1 (F p 57% and Hg d 33%) | C1 (Xe p 52% and F p 40%) | 0.0000, 0.0224, 0.0000 | 0.0000 | 0.0201 | 0.0000 | weak |
| 3.462 | V1 (F p 57% and Hg d 33%) | C2 (Xe p 51% and F p 40%) | 0.0000, 0.0000, 0.0000 | 0.0000 | 0.0000 | 0.0000 | forbidden |
| 3.554 | V1 (F p 57% and Hg d 33%) | C3 (Xe p 54% and F p 39%) | 0.0000, 0.0000, 0.0001 | 0.0000 | 0.0000 | 0.0001 | forbidden |
| 3.565 | V1 (F p 57% and Hg d 33%) | C4 (Xe p 53% and F p 39%) | 0.0000, 0.0005, 0.0000 | 0.0000 | 0.0004 | 0.0000 | forbidden |
| 3.588 | V2 (F p 58% and Hg d 40%) | C1 (Xe p 52% and F p 40%) | 0.0034, 0.0000, 0.0070 | 0.0032 | 0.0000 | 0.0066 | weak |
| 3.608 | V1 (F p 57% and Hg d 33%) | C5 (Xe p 53% and F p 40%) | 0.0000, 0.0000, 0.0001 | 0.0000 | 0.0000 | 0.0001 | forbidden |
| 3.616 | V1 (F p 57% and Hg d 33%) | C6 (Xe p 53% and F p 40%) | 0.0000, 0.0004, 0.0000 | 0.0000 | 0.0004 | 0.0000 | forbidden |
| 3.640 | V2 (F p 58% and Hg d 40%) | C2 (Xe p 51% and F p 40%) | 0.0000, 0.0002, 0.0016 | 0.0000 | 0.0002 | 0.0015 | weak |
| 3.668 | V1 (F p 57% and Hg d 33%) | C7 (Xe p 52% and F p 41%) | 0.0001, 0.0000, 0.0001 | 0.0001 | 0.0000 | 0.0001 | forbidden |
| 3.688 | V3 (F p 62% and Hg d 28%) | C1 (Xe p 52% and F p 40%) | 0.0011, 0.0000, 0.0021 | 0.0011 | 0.0000 | 0.0020 | weak |
| 3.707 | V4 (F p 58% and Hg d 40%) | C1 (Xe p 52% and F p 40%) | 0.0000, 0.0001, 0.0000 | 0.0000 | 0.0001 | 0.0000 | forbidden |
| 3.733 | V2 (F p 58% and Hg d 40%) | C3 (Xe p 54% and F p 39%) | 0.0000, 0.0000, 0.0000 | 0.0000 | 0.0000 | 0.0000 | forbidden |

At Γ:

| ΔE (eV) | From | To | r² along x, y, z (Å²) | f along x | f along y | f along z | Kind |
| --- | --- | --- | --- | --- | --- | --- | --- |
| 1.494 | V1 (Xe p 59% and F p 40%) | C1 (Hg s 51%, F p 23%, F s 13% and Hg d 11%) | 0.0135, 0.0000, 0.0000 | 0.0053 | 0.0000 | 0.0000 | weak |
| 1.514 | V2 (Xe p 59% and F p 40%) | C1 (Hg s 51%, F p 23%, F s 13% and Hg d 11%) | 0.0000, 0.0015, 0.0034 | 0.0000 | 0.0006 | 0.0014 | weak |
| 1.542 | V3 (Xe p 58% and F p 40%) | C1 (Hg s 51%, F p 23%, F s 13% and Hg d 11%) | 0.0207, 0.0000, 0.0004 | 0.0084 | 0.0000 | 0.0001 | weak |
| 1.564 | V4 (Xe p 59% and F p 40%) | C1 (Hg s 51%, F p 23%, F s 13% and Hg d 11%) | 0.0000, 0.0105, 0.0060 | 0.0000 | 0.0043 | 0.0025 | weak |
| 1.600 | V5 (Xe p 50% and F p 43%) | C1 (Hg s 51%, F p 23%, F s 13% and Hg d 11%) | 0.0153, 0.0002, 0.0052 | 0.0064 | 0.0001 | 0.0022 | weak |
| 1.614 | V6 (F p 52% and Hg d 34%) | C1 (Hg s 51%, F p 23%, F s 13% and Hg d 11%) | 0.0014, 0.0010, 0.1072 | 0.0006 | 0.0004 | 0.0454 | weak |
| 1.627 | V7 (Xe p 55% and F p 41%) | C1 (Hg s 51%, F p 23%, F s 13% and Hg d 11%) | 0.0000, 0.0002, 0.0006 | 0.0000 | 0.0001 | 0.0003 | forbidden |
| 1.680 | V8 (Xe p 54% and F p 42%) | C1 (Hg s 51%, F p 23%, F s 13% and Hg d 11%) | 0.0290, 0.0000, 0.0230 | 0.0128 | 0.0000 | 0.0102 | weak |
| 1.705 | V9 (Xe p 55% and F p 42%) | C1 (Hg s 51%, F p 23%, F s 13% and Hg d 11%) | 0.0006, 0.0272, 0.0100 | 0.0003 | 0.0122 | 0.0045 | weak |
| 1.743 | V10 (F p 56% and Hg d 38%) | C1 (Hg s 51%, F p 23%, F s 13% and Hg d 11%) | 0.0011, 0.0089, 0.0001 | 0.0005 | 0.0040 | 0.0001 | weak |
| 1.772 | V11 (Xe p 46% and F p 44%) | C1 (Hg s 51%, F p 23%, F s 13% and Hg d 11%) | 0.0224, 0.0003, 0.0916 | 0.0104 | 0.0001 | 0.0426 | weak |
| 2.160 | V1 (Xe p 59% and F p 40%) | C2 (Hg s 40%, F p 31% and F s 11%) | 0.0120, 0.0000, 0.0000 | 0.0068 | 0.0000 | 0.0000 | weak |

The lowest transition, at Γ, goes from Xe p 59% and F p 40% to Hg s 51%, F p 23%, F s 13% and Hg d 11%. It is weak, with f = 0.005 along x. The lowest allowed one at the points listed lies 0.593 eV higher, at (-0.1, 0.125, 0).

#### The spectrum

These are rows of VASP's imaginary part, every 0.1 eV and then every 0.5, on the 5×4×1 mesh, from just under the gap, before any shift.

```
  frequency dependent IMAGINARY DIELECTRIC FUNCTION (independent particle, no local field effects) density-density
     E(ev)      X         Y         Z
    1.200000    0.000000    0.000000    0.000000
    1.300000    0.000000    0.000000    0.000000
    1.400000    0.000000    0.000000    0.000000
    1.500000    0.000000    0.000000    0.000000
    1.600000    0.000000    0.000000    0.000000
    1.700000    0.000000    0.000000    0.000000
    1.800000    0.000003    0.000071    0.000030
    1.900000    0.000297    0.009168    0.003224
    2.000000    0.007284    0.170589    0.059793
    2.100000    0.055188    0.474487    0.261062
    2.200000    0.121903    0.258319    0.352582
    2.300000    0.105604    0.113983    0.134490
    2.400000    0.073862    0.085422    0.043640
    2.500000    0.043848    0.061061    0.053500
    2.600000    0.053649    0.139210    0.094197
    2.700000    0.100320    0.180074    0.182795
    2.800000    0.103691    0.114515    0.141890
    2.900000    0.109706    0.127410    0.059603
    3.000000    0.133463    0.135652    0.060070
    3.100000    0.225988    0.135630    0.086102
    3.200000    0.327670    0.148615    0.160695
    3.300000    0.287686    0.226139    0.466887
    3.400000    0.265755    0.246978    0.651817
    3.500000    0.224507    0.254840    0.422768
    3.600000    0.198764    0.237675    0.306612
    3.700000    0.222966    0.252896    0.707918
    3.800000    0.329473    0.380895    1.363603
    3.900000    0.454123    0.512829    0.833100
    4.000000    0.813380    0.679114    0.576985
    4.100000    1.114039    0.841988    0.625175
    4.200000    0.717802    0.694644    0.936072
    4.300000    0.498952    0.554600    1.420343
    4.400000    0.528204    0.490782    1.494142
    4.500000    0.601948    0.536147    2.135101
    4.600000    0.609134    0.542582    1.922710
    4.700000    0.598645    0.509744    1.616121
    4.800000    0.593768    0.563994    1.745928
    4.900000    0.663889    0.642516    1.710380
    5.000000    0.813151    0.785232    1.805209
    5.100000    0.697031    0.712100    2.331267
    5.200000    0.689884    0.746452    4.029149
    5.300000    0.689381    0.865592    7.856077
    5.400000    0.881932    1.081030    9.595206
    5.500000    1.190367    1.259501    6.368346
    5.600000    1.147444    1.238376    8.070879
    5.700000    1.043908    1.130022   16.512767
    5.800000    0.964731    0.919370   24.686745
    5.900000    0.945906    0.730785   24.858097
    6.000000    0.884771    0.648060   19.901344
    6.100000    0.679775    0.564712   16.476736
    6.200000    0.649165    0.475061   13.659299
    6.300000    0.694694    0.442603   11.848168
    6.400000    0.625430    0.400523    9.616803
    6.500000    0.517713    0.351251    7.961239
    6.600000    0.506684    0.378971    6.463038
    6.700000    0.486633    0.375339    5.711287
    6.800000    0.545770    0.431641    4.582392
    6.900000    0.637425    0.497694    3.336509
    7.000000    0.628633    0.554917    2.170978
    7.100000    0.638234    0.607430    1.799505
    7.200000    0.755053    0.672764    1.518106
    7.300000    0.833358    0.722405    1.338579
    7.400000    0.810377    0.663992    1.285325
    7.500000    0.697457    0.583482    1.329060
    7.600000    0.731180    0.561072    1.376518
    7.700000    0.909274    0.602327    1.237128
    7.800000    0.856290    0.578469    0.924393
    7.900000    0.649068    0.437342    0.730977
    8.000000    0.609682    0.401888    0.682805
    8.100000    0.506118    0.368453    0.683620
    8.200000    0.379048    0.288379    0.665661
    8.300000    0.406779    0.304911    0.536224
    8.400000    0.619605    0.380866    0.416689
    8.500000    0.586046    0.359597    0.312340
    8.600000    0.611855    0.444696    0.281787
    8.700000    0.665327    0.489338    0.285057
    8.800000    0.610749    0.469636    0.255248
    8.900000    0.553395    0.435634    0.239860
    9.000000    0.596003    0.441179    0.299633
    9.100000    0.682835    0.492578    0.365842
    9.200000    0.733292    0.648813    0.414342
    9.300000    0.778804    0.748921    0.500028
    9.400000    0.837940    0.856773    0.583229
    9.500000    0.932640    1.399063    0.570762
    9.600000    1.223326    1.790698    0.538381
    9.700000    2.219401    1.705030    0.500166
    9.800000    2.206087    1.560815    0.463561
    9.900000    2.206841    1.602601    0.484024
   10.000000    2.776367    1.711917    0.458929
   10.100000    3.123398    1.991575    0.532895
   10.200000    3.646005    2.953751    0.519210
   10.300000    3.533970    4.902120    0.467350
   10.400000    2.301652    4.630831    0.477021
   10.500000    1.494700    2.500989    0.435287
   10.600000    1.190712    1.535947    0.503355
   10.700000    1.283679    1.456222    0.561452
   10.800000    1.648930    1.833825    0.530969
   10.900000    1.751566    1.921164    0.518513
   11.000000    1.471393    1.649072    0.499267
   11.100000    1.355606    1.457860    0.507964
   11.200000    1.222973    1.308132    0.544374
   11.300000    1.240656    1.318748    0.645785
   11.400000    1.603999    1.775157    0.798891
   11.500000    1.842259    1.938068    0.914178
   12.000000    3.112805    1.943328    3.101279
   12.500000    3.434823    4.219534    4.113310
   13.000000    5.500741    3.252652    3.951438
   13.500000    1.943260    2.271332    2.735420
   14.000000    2.778726    3.017628    5.510118
   14.500000    1.349184    1.435637    3.715971
   15.000000    1.709609    1.347476    1.418475
   15.500000    1.658691    1.693073    2.138339
   16.000000    1.627927    1.504049    0.963524
   16.500000    1.239794    1.243092    0.896523
   17.000000    1.251419    1.342904    0.679027
   17.500000    1.260339    1.324283    0.734853
   18.000000    1.514485    1.423884    1.251337
   18.500000    1.210656    1.275890    0.527576
   19.000000    0.745801    0.827166    0.526495
   19.500000    1.223802    0.977519    0.568700
   20.000000    1.489643    0.844578    0.593827
   20.500000    0.846654    0.994031    0.503056
   21.000000    0.995426    1.058208    0.461854
   21.500000    1.040542    0.844158    0.492519
   22.000000    0.843303    0.793333    0.540871
   22.500000    0.708311    0.634721    0.668815
   23.000000    0.614228    0.698228    0.678850
   23.500000    0.793426    0.759950    0.721819
```

Every transition under 30 eV was moved up by the 1.323 eV that brings the gap to HSE06's, with its dipole kept, and ε₁ was found again. That takes the mean static permittivity from 3.23 to 2.91, with principal values from 2.35 to 4.01.

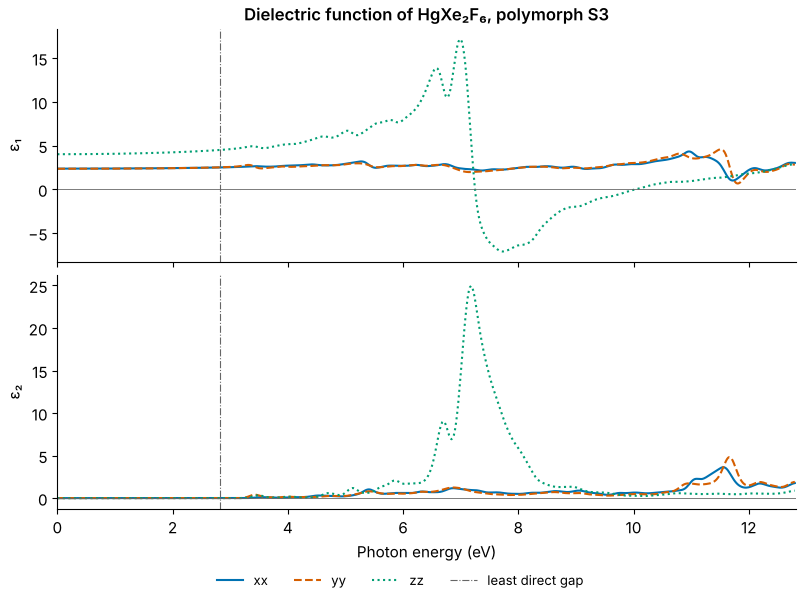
The real (top) and imaginary (bottom) diagonal parts of the dielectric tensor from independent transitions in r²SCAN+rVV10, moved up by 1.32 eV to HSE06's gap, smoothed by 0.05 eV.

The table gives the tensor that results, in the axes above, each value as a mean over 0.02 eV. The complex index is n + ik = √ε, the absorption coefficient is α = 4πk/λ, and the reflectance face on is |(√ε − 1)/(√ε + 1)|². In the table n, k and α are those of the mean of the tensor's diagonal, and R is the mean over its three principal polarisations.

| Energy (eV) | ε₁ xx | ε₁ yy | ε₁ zz | ε₁ xy | ε₁ xz | ε₁ yz | ε₂ xx | ε₂ yy | ε₂ zz | ε₂ xy | ε₂ xz | ε₂ yz | n | k | α (1/µm) | R (%) |
| --- | --- | --- | --- | --- | --- | --- | --- | --- | --- | --- | --- | --- | --- | --- | --- | --- |
| 0.0 | 2.36 | 2.35 | 4.01 | 0.00 | 0.00 | 0.00 | 0.00 | 0.00 | 0.00 | 0.00 | 0.00 | 0.00 | 1.704 | 0.000 | 0.00 | 6.7 |
| 0.5 | 2.36 | 2.35 | 4.02 | 0.00 | 0.00 | 0.00 | 0.00 | 0.00 | 0.00 | 0.00 | 0.00 | 0.00 | 1.706 | 0.000 | 0.00 | 6.7 |
| 1.0 | 2.37 | 2.36 | 4.06 | 0.00 | 0.00 | 0.00 | 0.00 | 0.00 | 0.00 | 0.00 | 0.00 | 0.00 | 1.712 | 0.000 | 0.00 | 6.8 |
| 1.5 | 2.39 | 2.38 | 4.12 | 0.00 | 0.00 | 0.00 | 0.00 | 0.00 | 0.00 | 0.00 | 0.00 | 0.00 | 1.722 | 0.000 | 0.00 | 6.9 |
| 1.9 | 2.41 | 2.40 | 4.20 | 0.00 | 0.00 | 0.00 | 0.00 | 0.00 | 0.00 | 0.00 | 0.00 | 0.00 | 1.734 | 0.000 | 0.00 | 7.1 |
| 2.0 | 2.42 | 2.41 | 4.22 | 0.00 | 0.00 | 0.00 | 0.00 | 0.00 | 0.00 | 0.00 | 0.00 | 0.00 | 1.737 | 0.000 | 0.00 | 7.1 |
| 2.1 | 2.43 | 2.42 | 4.25 | 0.00 | 0.00 | 0.00 | 0.00 | 0.00 | 0.00 | 0.00 | 0.00 | 0.00 | 1.741 | 0.000 | 0.00 | 7.2 |
| 2.2 | 2.43 | 2.43 | 4.27 | 0.00 | 0.00 | 0.00 | 0.00 | 0.00 | 0.00 | 0.00 | 0.00 | 0.00 | 1.745 | 0.000 | 0.00 | 7.2 |
| 2.3 | 2.44 | 2.44 | 4.30 | 0.00 | 0.00 | 0.00 | 0.00 | 0.00 | 0.00 | 0.00 | 0.00 | 0.00 | 1.749 | 0.000 | 0.00 | 7.3 |
| 2.4 | 2.45 | 2.45 | 4.33 | 0.00 | 0.00 | 0.00 | 0.00 | 0.00 | 0.00 | 0.00 | 0.00 | 0.00 | 1.754 | 0.000 | 0.00 | 7.3 |
| 2.5 | 2.46 | 2.46 | 4.37 | 0.00 | 0.00 | 0.00 | 0.00 | 0.00 | 0.00 | 0.00 | 0.00 | 0.00 | 1.759 | 0.000 | 0.00 | 7.4 |
| 2.6 | 2.47 | 2.47 | 4.40 | 0.00 | 0.00 | 0.00 | 0.00 | 0.00 | 0.00 | 0.00 | 0.00 | 0.00 | 1.765 | 0.000 | 0.00 | 7.5 |
| 2.7 | 2.48 | 2.49 | 4.44 | 0.00 | 0.00 | 0.00 | 0.00 | 0.00 | 0.00 | 0.00 | 0.00 | 0.00 | 1.771 | 0.000 | 0.00 | 7.6 |
| 2.8 | 2.49 | 2.50 | 4.48 | 0.00 | 0.00 | 0.00 | 0.00 | 0.00 | 0.00 | 0.00 | 0.00 | 0.00 | 1.778 | 0.000 | 0.00 | 7.7 |
| 2.9 | 2.51 | 2.53 | 4.53 | 0.00 | 0.00 | 0.00 | 0.00 | 0.00 | 0.00 | 0.00 | 0.00 | 0.00 | 1.786 | 0.000 | 0.00 | 7.8 |
| 3.0 | 2.52 | 2.55 | 4.59 | 0.00 | 0.00 | 0.00 | 0.00 | 0.00 | 0.00 | 0.00 | 0.00 | 0.00 | 1.794 | 0.000 | 0.00 | 7.9 |
| 3.1 | 2.54 | 2.59 | 4.65 | 0.00 | 0.00 | 0.00 | 0.00 | 0.00 | 0.00 | 0.00 | 0.00 | 0.00 | 1.806 | 0.000 | 0.00 | 8.0 |
| 3.2 | 2.56 | 2.66 | 4.73 | 0.00 | 0.00 | 0.00 | 0.00 | 0.00 | 0.00 | 0.00 | 0.00 | 0.00 | 1.822 | 0.001 | 0.02 | 8.3 |
| 3.3 | 2.60 | 2.81 | 4.86 | 0.00 | 0.00 | 0.01 | 0.00 | 0.11 | 0.04 | 0.00 | 0.00 | 0.00 | 1.851 | 0.014 | 0.47 | 8.7 |
| 3.4 | 2.65 | 2.69 | 4.95 | 0.01 | 0.01 | 0.02 | 0.04 | 0.45 | 0.22 | 0.00 | 0.01 | 0.02 | 1.854 | 0.064 | 2.19 | 8.8 |
| 3.5 | 2.64 | 2.35 | 4.78 | 0.00 | 0.01 | 0.00 | 0.11 | 0.32 | 0.37 | 0.01 | 0.01 | 0.04 | 1.806 | 0.074 | 2.61 | 8.1 |
| 3.6 | 2.59 | 2.42 | 4.67 | -0.01 | 0.00 | -0.03 | 0.11 | 0.12 | 0.17 | 0.00 | 0.02 | 0.02 | 1.796 | 0.038 | 1.37 | 7.9 |
| 3.7 | 2.58 | 2.47 | 4.82 | 0.00 | -0.01 | -0.02 | 0.08 | 0.09 | 0.05 | -0.01 | 0.02 | 0.00 | 1.815 | 0.020 | 0.77 | 8.1 |
| 3.8 | 2.61 | 2.54 | 4.96 | 0.00 | -0.02 | -0.01 | 0.05 | 0.06 | 0.05 | -0.01 | 0.01 | 0.00 | 1.836 | 0.014 | 0.55 | 8.4 |
| 3.9 | 2.67 | 2.62 | 5.08 | 0.00 | -0.01 | 0.00 | 0.05 | 0.12 | 0.08 | 0.00 | -0.01 | 0.00 | 1.860 | 0.022 | 0.86 | 8.8 |
| 4.0 | 2.71 | 2.58 | 5.17 | 0.01 | 0.02 | -0.01 | 0.09 | 0.18 | 0.16 | 0.00 | 0.00 | 0.01 | 1.867 | 0.039 | 1.57 | 8.9 |
| 4.1 | 2.71 | 2.56 | 5.15 | 0.01 | 0.01 | -0.01 | 0.11 | 0.13 | 0.17 | 0.00 | 0.04 | 0.00 | 1.864 | 0.036 | 1.48 | 8.8 |
| 4.2 | 2.74 | 2.62 | 5.26 | 0.01 | -0.02 | 0.00 | 0.11 | 0.12 | 0.07 | 0.00 | 0.03 | 0.00 | 1.881 | 0.026 | 1.13 | 9.0 |
| 4.3 | 2.79 | 2.63 | 5.44 | 0.00 | -0.03 | 0.00 | 0.12 | 0.14 | 0.06 | 0.01 | 0.00 | 0.01 | 1.903 | 0.028 | 1.21 | 9.3 |
| 4.4 | 2.86 | 2.66 | 5.62 | 0.00 | -0.01 | 0.00 | 0.20 | 0.14 | 0.08 | 0.01 | -0.01 | 0.01 | 1.927 | 0.036 | 1.60 | 9.7 |
| 4.5 | 2.81 | 2.71 | 5.85 | -0.01 | 0.01 | 0.00 | 0.32 | 0.14 | 0.13 | 0.00 | -0.01 | 0.02 | 1.948 | 0.051 | 2.31 | 9.9 |
| 4.6 | 2.73 | 2.77 | 6.09 | 0.01 | 0.03 | 0.00 | 0.30 | 0.20 | 0.38 | -0.01 | 0.00 | 0.02 | 1.966 | 0.075 | 3.48 | 10.1 |
| 4.7 | 2.73 | 2.74 | 5.97 | 0.00 | 0.03 | -0.01 | 0.27 | 0.25 | 0.65 | 0.01 | 0.05 | 0.04 | 1.955 | 0.100 | 4.75 | 10.0 |
| 4.8 | 2.75 | 2.75 | 5.88 | 0.00 | -0.03 | -0.04 | 0.23 | 0.25 | 0.49 | 0.00 | 0.09 | 0.04 | 1.949 | 0.083 | 4.03 | 10.0 |
| 4.9 | 2.81 | 2.76 | 6.20 | 0.00 | -0.08 | -0.05 | 0.20 | 0.25 | 0.31 | 0.01 | 0.04 | 0.03 | 1.982 | 0.064 | 3.17 | 10.3 |
| 5.0 | 2.92 | 2.86 | 6.73 | 0.00 | -0.08 | -0.08 | 0.21 | 0.24 | 0.57 | 0.01 | -0.02 | 0.00 | 2.044 | 0.083 | 4.22 | 11.1 |
| 5.1 | 3.03 | 2.95 | 6.58 | -0.01 | -0.02 | -0.03 | 0.30 | 0.35 | 1.31 | 0.01 | -0.07 | -0.07 | 2.052 | 0.159 | 8.20 | 11.5 |
| 5.2 | 3.13 | 2.97 | 6.06 | -0.01 | 0.05 | 0.03 | 0.42 | 0.48 | 0.96 | -0.01 | -0.02 | -0.02 | 2.019 | 0.154 | 8.10 | 11.2 |
| 5.3 | 3.24 | 2.96 | 6.48 | -0.03 | 0.05 | 0.00 | 0.72 | 0.64 | 0.58 | -0.01 | 0.03 | 0.02 | 2.062 | 0.156 | 8.40 | 11.8 |
| 5.4 | 2.84 | 2.77 | 6.92 | 0.01 | 0.02 | -0.01 | 1.13 | 0.84 | 0.61 | -0.07 | 0.12 | 0.02 | 2.054 | 0.210 | 11.48 | 12.0 |
| 5.5 | 2.40 | 2.53 | 7.45 | 0.06 | -0.11 | -0.03 | 0.80 | 0.73 | 0.81 | 0.00 | 0.09 | 0.01 | 2.041 | 0.190 | 10.59 | 11.2 |
| 5.6 | 2.52 | 2.51 | 7.64 | 0.02 | -0.13 | -0.02 | 0.52 | 0.57 | 1.36 | 0.02 | 0.00 | 0.01 | 2.065 | 0.197 | 11.20 | 11.3 |
| 5.7 | 2.68 | 2.58 | 7.74 | 0.03 | -0.12 | -0.05 | 0.51 | 0.49 | 1.43 | 0.02 | -0.07 | 0.01 | 2.091 | 0.193 | 11.16 | 11.6 |
| 5.8 | 2.71 | 2.66 | 8.02 | 0.00 | 0.02 | -0.02 | 0.59 | 0.52 | 1.99 | 0.05 | -0.16 | -0.03 | 2.127 | 0.244 | 14.32 | 12.2 |
| 5.9 | 2.68 | 2.63 | 7.53 | -0.03 | 0.14 | 0.00 | 0.61 | 0.55 | 2.09 | 0.00 | 0.00 | 0.00 | 2.085 | 0.260 | 15.56 | 11.8 |
| 6.0 | 2.68 | 2.67 | 7.90 | 0.02 | 0.03 | -0.01 | 0.61 | 0.50 | 1.62 | -0.02 | 0.13 | 0.02 | 2.113 | 0.215 | 13.09 | 12.0 |
| 6.1 | 2.69 | 2.73 | 8.46 | 0.02 | -0.08 | -0.02 | 0.60 | 0.56 | 1.74 | 0.03 | 0.09 | 0.03 | 2.163 | 0.223 | 13.77 | 12.5 |
| 6.2 | 2.80 | 2.79 | 9.00 | -0.02 | -0.07 | -0.04 | 0.61 | 0.60 | 1.71 | 0.03 | 0.02 | 0.02 | 2.216 | 0.221 | 13.86 | 13.1 |
| 6.3 | 2.75 | 2.77 | 9.92 | -0.03 | -0.09 | -0.05 | 0.80 | 0.76 | 1.77 | 0.01 | 0.05 | 0.02 | 2.282 | 0.243 | 15.54 | 13.8 |
| 6.4 | 2.62 | 2.67 | 11.34 | -0.02 | -0.12 | -0.05 | 0.73 | 0.73 | 2.14 | -0.01 | -0.02 | 0.02 | 2.368 | 0.253 | 16.44 | 14.3 |
| 6.5 | 2.69 | 2.74 | 13.17 | 0.00 | -0.07 | -0.09 | 0.69 | 0.73 | 3.50 | -0.02 | -0.05 | 0.00 | 2.512 | 0.327 | 21.54 | 15.6 |
| 6.6 | 2.74 | 2.80 | 14.34 | 0.01 | -0.04 | -0.05 | 0.69 | 0.83 | 6.81 | -0.01 | -0.03 | -0.07 | 2.628 | 0.529 | 35.36 | 17.0 |
| 6.7 | 2.90 | 2.80 | 11.35 | 0.02 | -0.08 | -0.01 | 0.81 | 1.02 | 9.88 | 0.00 | -0.01 | 0.01 | 2.508 | 0.778 | 52.85 | 17.7 |
| 6.8 | 2.82 | 2.62 | 10.02 | 0.01 | -0.06 | -0.12 | 1.13 | 1.23 | 6.96 | 0.03 | -0.08 | -0.01 | 2.363 | 0.657 | 45.29 | 16.4 |
| 6.9 | 2.49 | 2.35 | 14.97 | -0.01 | -0.01 | -0.06 | 1.18 | 1.26 | 7.02 | 0.01 | -0.02 | -0.13 | 2.638 | 0.597 | 41.78 | 17.5 |
| 7.0 | 2.39 | 2.13 | 18.11 | -0.01 | -0.08 | 0.05 | 1.06 | 1.16 | 14.35 | 0.01 | 0.00 | -0.05 | 2.906 | 0.950 | 67.42 | 19.4 |
| 7.1 | 2.30 | 1.96 | 13.71 | -0.01 | -0.12 | -0.02 | 0.99 | 0.98 | 23.14 | 0.00 | -0.09 | 0.01 | 2.853 | 1.467 | 105.55 | 20.8 |
| 7.2 | 2.29 | 1.97 | 3.31 | 0.00 | -0.01 | -0.06 | 0.94 | 0.76 | 25.80 | 0.01 | -0.16 | -0.04 | 2.453 | 1.868 | 136.33 | 22.0 |
| 7.3 | 2.17 | 2.02 | -3.20 | -0.01 | 0.04 | -0.02 | 0.92 | 0.67 | 20.91 | 0.00 | -0.07 | -0.08 | 1.980 | 1.894 | 140.15 | 22.3 |
| 7.4 | 2.13 | 2.04 | -5.03 | -0.01 | 0.03 | 0.04 | 0.72 | 0.58 | 17.08 | -0.01 | -0.05 | -0.06 | 1.710 | 1.792 | 134.38 | 22.1 |
| 7.5 | 2.26 | 2.09 | -6.15 | 0.00 | 0.03 | 0.04 | 0.64 | 0.49 | 14.29 | 0.00 | -0.01 | 0.00 | 1.513 | 1.699 | 129.13 | 22.4 |
| 7.6 | 2.30 | 2.17 | -6.62 | -0.01 | -0.03 | 0.00 | 0.69 | 0.45 | 12.19 | 0.00 | -0.02 | 0.03 | 1.375 | 1.615 | 124.39 | 22.8 |
| 7.7 | 2.24 | 2.21 | -7.22 | 0.00 | -0.01 | -0.04 | 0.65 | 0.42 | 10.12 | -0.01 | -0.06 | 0.02 | 1.208 | 1.543 | 120.43 | 23.4 |
| 7.8 | 2.28 | 2.29 | -6.98 | 0.00 | 0.03 | -0.04 | 0.54 | 0.36 | 8.30 | 0.00 | -0.04 | -0.01 | 1.087 | 1.410 | 111.45 | 23.7 |
| 7.9 | 2.37 | 2.38 | -6.73 | 0.00 | 0.01 | -0.04 | 0.51 | 0.37 | 6.80 | 0.00 | 0.00 | -0.01 | 0.996 | 1.285 | 102.85 | 24.4 |
| 8.0 | 2.44 | 2.44 | -6.35 | 0.01 | -0.01 | -0.05 | 0.49 | 0.38 | 5.93 | 0.00 | 0.00 | -0.01 | 0.956 | 1.185 | 96.11 | 24.6 |
| 8.1 | 2.55 | 2.53 | -6.35 | 0.01 | -0.03 | -0.08 | 0.52 | 0.42 | 4.80 | 0.02 | -0.01 | -0.02 | 0.876 | 1.092 | 89.65 | 26.0 |
| 8.2 | 2.58 | 2.57 | -6.10 | -0.01 | -0.04 | -0.07 | 0.62 | 0.48 | 3.65 | 0.01 | 0.00 | -0.07 | 0.805 | 0.984 | 81.75 | 27.3 |
| 8.3 | 2.54 | 2.58 | -5.36 | 0.00 | -0.08 | -0.03 | 0.64 | 0.54 | 2.37 | 0.00 | -0.01 | -0.07 | 0.744 | 0.796 | 66.94 | 28.8 |
| 8.4 | 2.60 | 2.59 | -4.36 | 0.00 | -0.10 | -0.04 | 0.62 | 0.59 | 1.85 | 0.01 | -0.07 | -0.04 | 0.817 | 0.624 | 53.17 | 28.7 |
| 8.5 | 2.65 | 2.57 | -3.70 | -0.02 | -0.05 | -0.08 | 0.73 | 0.66 | 1.58 | 0.02 | -0.13 | -0.07 | 0.899 | 0.550 | 47.36 | 28.4 |
| 8.6 | 2.59 | 2.51 | -3.11 | -0.02 | 0.02 | -0.07 | 0.82 | 0.72 | 1.36 | -0.01 | -0.12 | -0.13 | 0.959 | 0.504 | 43.90 | 27.8 |
| 8.7 | 2.48 | 2.40 | -2.59 | 0.00 | 0.02 | 0.00 | 0.83 | 0.69 | 1.28 | 0.00 | -0.05 | -0.15 | 0.993 | 0.470 | 41.48 | 26.2 |
| 8.8 | 2.46 | 2.40 | -2.22 | -0.01 | -0.02 | 0.03 | 0.72 | 0.59 | 1.32 | 0.00 | -0.08 | -0.13 | 1.030 | 0.426 | 38.00 | 24.2 |
| 8.9 | 2.58 | 2.45 | -2.03 | 0.00 | 0.01 | 0.06 | 0.71 | 0.57 | 1.36 | 0.00 | -0.10 | -0.12 | 1.080 | 0.408 | 36.77 | 23.2 |
| 9.0 | 2.57 | 2.48 | -2.01 | 0.00 | 0.03 | 0.07 | 0.88 | 0.59 | 1.30 | 0.00 | -0.11 | -0.08 | 1.092 | 0.422 | 38.53 | 23.7 |
| 9.1 | 2.37 | 2.40 | -1.89 | 0.01 | 0.06 | 0.08 | 0.88 | 0.60 | 1.00 | 0.01 | -0.10 | -0.07 | 1.055 | 0.392 | 36.14 | 24.9 |
| 9.2 | 2.30 | 2.38 | -1.59 | -0.01 | 0.09 | 0.07 | 0.69 | 0.47 | 0.77 | 0.01 | -0.07 | -0.04 | 1.060 | 0.302 | 28.18 | 25.0 |
| 9.3 | 2.40 | 2.48 | -1.28 | -0.01 | 0.08 | 0.06 | 0.61 | 0.40 | 0.69 | 0.00 | -0.04 | -0.03 | 1.124 | 0.252 | 23.77 | 23.9 |
| 9.4 | 2.39 | 2.52 | -1.06 | -0.01 | 0.08 | 0.05 | 0.54 | 0.38 | 0.69 | 0.00 | -0.02 | -0.03 | 1.157 | 0.232 | 22.14 | 22.2 |
| 9.5 | 2.51 | 2.59 | -0.93 | 0.00 | 0.04 | 0.05 | 0.40 | 0.30 | 0.67 | 0.00 | 0.00 | -0.02 | 1.194 | 0.192 | 18.44 | 21.4 |
| 9.6 | 2.73 | 2.75 | -0.83 | 0.00 | 0.03 | 0.05 | 0.37 | 0.29 | 0.56 | 0.00 | -0.03 | -0.02 | 1.255 | 0.163 | 15.85 | 22.4 |
| 9.7 | 2.87 | 2.84 | -0.67 | 0.00 | 0.05 | 0.04 | 0.58 | 0.37 | 0.45 | 0.00 | -0.03 | -0.01 | 1.308 | 0.178 | 17.54 | 23.1 |
| 9.8 | 2.76 | 2.87 | -0.47 | -0.01 | 0.06 | 0.03 | 0.61 | 0.37 | 0.33 | 0.00 | -0.01 | -0.01 | 1.322 | 0.165 | 16.42 | 22.9 |
| 9.9 | 2.86 | 2.99 | -0.24 | 0.00 | 0.04 | 0.02 | 0.58 | 0.42 | 0.28 | -0.01 | 0.01 | -0.01 | 1.377 | 0.155 | 15.60 | 20.1 |
| 10.0 | 2.88 | 3.00 | -0.05 | 0.01 | 0.02 | 0.02 | 0.66 | 0.49 | 0.29 | 0.00 | 0.00 | -0.02 | 1.404 | 0.171 | 17.31 | 15.1 |
| 10.1 | 2.86 | 3.03 | 0.09 | 0.00 | 0.03 | 0.02 | 0.64 | 0.47 | 0.26 | 0.01 | -0.02 | -0.03 | 1.422 | 0.161 | 16.48 | 11.4 |
| 10.2 | 2.96 | 3.10 | 0.28 | -0.02 | 0.04 | 0.03 | 0.56 | 0.44 | 0.24 | 0.00 | 0.00 | -0.02 | 1.460 | 0.141 | 14.61 | 8.1 |
| 10.3 | 3.11 | 3.25 | 0.48 | -0.01 | 0.01 | 0.02 | 0.58 | 0.43 | 0.28 | -0.03 | 0.01 | -0.01 | 1.517 | 0.142 | 14.86 | 6.8 |
| 10.4 | 3.24 | 3.41 | 0.60 | 0.03 | -0.01 | 0.00 | 0.66 | 0.48 | 0.36 | 0.00 | -0.02 | -0.03 | 1.563 | 0.159 | 16.75 | 6.8 |
| 10.5 | 3.31 | 3.59 | 0.71 | 0.01 | 0.02 | 0.02 | 0.73 | 0.61 | 0.40 | 0.03 | -0.06 | -0.05 | 1.603 | 0.180 | 19.18 | 7.0 |
| 10.6 | 3.41 | 3.66 | 0.83 | -0.02 | 0.07 | 0.03 | 0.77 | 0.74 | 0.47 | 0.03 | -0.04 | -0.05 | 1.635 | 0.201 | 21.64 | 7.2 |
| 10.7 | 3.58 | 3.89 | 0.86 | -0.04 | 0.06 | 0.04 | 0.81 | 0.80 | 0.58 | 0.01 | 0.01 | -0.04 | 1.680 | 0.218 | 23.60 | 7.9 |
| 10.8 | 3.75 | 4.16 | 0.83 | -0.03 | 0.02 | 0.03 | 0.92 | 1.25 | 0.58 | 0.00 | 0.01 | -0.05 | 1.728 | 0.265 | 29.05 | 8.7 |
| 10.9 | 4.19 | 3.86 | 0.88 | -0.04 | 0.00 | 0.05 | 1.05 | 1.75 | 0.54 | -0.01 | -0.01 | -0.06 | 1.754 | 0.317 | 35.00 | 9.2 |
| 11.0 | 4.40 | 3.55 | 0.93 | -0.05 | 0.02 | 0.08 | 2.01 | 1.73 | 0.51 | -0.04 | -0.04 | -0.05 | 1.766 | 0.401 | 44.71 | 9.7 |
| 11.1 | 3.66 | 3.50 | 1.03 | 0.00 | 0.04 | 0.09 | 2.33 | 1.61 | 0.46 | -0.07 | -0.03 | -0.02 | 1.706 | 0.430 | 48.32 | 9.1 |
| 11.2 | 3.67 | 3.64 | 1.13 | 0.03 | 0.05 | 0.08 | 2.19 | 1.60 | 0.48 | -0.05 | -0.04 | 0.01 | 1.727 | 0.412 | 46.79 | 9.1 |
| 11.3 | 3.70 | 3.81 | 1.21 | 0.05 | 0.07 | 0.06 | 2.64 | 1.69 | 0.47 | -0.02 | -0.03 | 0.00 | 1.764 | 0.453 | 51.90 | 9.8 |
| 11.4 | 3.39 | 4.18 | 1.32 | 0.05 | 0.07 | 0.07 | 3.02 | 1.88 | 0.52 | 0.01 | -0.01 | 0.00 | 1.793 | 0.503 | 58.16 | 10.8 |
| 11.5 | 2.96 | 4.65 | 1.31 | 0.02 | 0.08 | 0.05 | 3.52 | 2.64 | 0.53 | 0.03 | -0.01 | 0.01 | 1.829 | 0.610 | 71.15 | 12.4 |
| 11.6 | 1.73 | 4.33 | 1.41 | -0.01 | 0.07 | 0.06 | 3.71 | 4.43 | 0.46 | 0.02 | 0.03 | 0.00 | 1.773 | 0.810 | 95.20 | 14.5 |
| 11.7 | 0.87 | 1.62 | 1.50 | 0.00 | 0.03 | 0.07 | 2.57 | 5.03 | 0.48 | 0.00 | 0.01 | 0.01 | 1.472 | 0.916 | 108.57 | 14.6 |
| 11.8 | 1.19 | 0.44 | 1.60 | 0.00 | 0.07 | 0.06 | 1.60 | 2.91 | 0.44 | 0.01 | -0.01 | 0.03 | 1.233 | 0.669 | 80.02 | 10.4 |
| 11.9 | 1.73 | 1.09 | 1.75 | -0.01 | 0.08 | 0.05 | 1.23 | 1.67 | 0.48 | 0.00 | 0.03 | 0.02 | 1.308 | 0.431 | 51.95 | 5.9 |
| 12.0 | 2.23 | 1.90 | 1.81 | 0.01 | 0.05 | 0.05 | 1.24 | 1.42 | 0.56 | -0.02 | 0.05 | 0.02 | 1.454 | 0.368 | 44.75 | 5.7 |
| 12.1 | 2.48 | 2.28 | 1.85 | 0.03 | 0.02 | 0.05 | 1.55 | 1.73 | 0.54 | 0.01 | 0.05 | 0.02 | 1.542 | 0.414 | 50.72 | 7.1 |
| 12.2 | 2.26 | 2.10 | 1.95 | 0.00 | 0.01 | 0.05 | 1.78 | 1.95 | 0.52 | 0.03 | 0.02 | 0.02 | 1.523 | 0.465 | 57.48 | 7.7 |
| 12.3 | 2.11 | 1.95 | 2.08 | -0.01 | 0.02 | 0.05 | 1.53 | 1.72 | 0.50 | 0.00 | 0.02 | 0.03 | 1.491 | 0.420 | 52.40 | 6.9 |
| 12.4 | 2.27 | 2.09 | 2.24 | 0.00 | 0.03 | 0.04 | 1.37 | 1.48 | 0.50 | 0.00 | 0.00 | 0.04 | 1.527 | 0.367 | 46.06 | 6.6 |
| 12.5 | 2.42 | 2.26 | 2.42 | 0.00 | 0.05 | 0.04 | 1.26 | 1.35 | 0.53 | 0.00 | 0.02 | 0.03 | 1.575 | 0.333 | 42.14 | 6.7 |
| 12.6 | 2.77 | 2.66 | 2.62 | 0.01 | 0.04 | 0.05 | 1.21 | 1.27 | 0.62 | 0.01 | 0.02 | 0.06 | 1.668 | 0.310 | 39.57 | 7.6 |
| 12.7 | 3.07 | 2.96 | 2.80 | 0.00 | 0.06 | 0.01 | 1.51 | 1.67 | 0.76 | 0.02 | 0.04 | 0.05 | 1.756 | 0.374 | 48.14 | 9.3 |
| 12.8 | 2.99 | 2.75 | 2.88 | -0.03 | 0.05 | 0.03 | 1.82 | 1.94 | 0.90 | 0.01 | 0.08 | 0.02 | 1.752 | 0.444 | 57.59 | 10.0 |
| 13.0 | 3.24 | 2.96 | 3.30 | 0.00 | 0.01 | 0.02 | 1.67 | 1.88 | 0.91 | -0.02 | 0.05 | 0.07 | 1.826 | 0.407 | 53.66 | 10.6 |
| 13.5 | 2.49 | 3.66 | 3.25 | 0.00 | 0.00 | -0.03 | 2.42 | 2.64 | 3.29 | 0.00 | 0.05 | 0.04 | 1.913 | 0.728 | 99.60 | 15.2 |
| 14.0 | 3.12 | 1.76 | 1.79 | -0.02 | -0.01 | -0.01 | 4.21 | 3.81 | 3.98 | 0.00 | 0.04 | 0.00 | 1.844 | 1.084 | 153.87 | 20.6 |
| 14.5 | -1.16 | 0.99 | 1.67 | 0.00 | 0.03 | 0.05 | 3.16 | 5.01 | 3.43 | -0.01 | -0.01 | 0.00 | 1.483 | 1.304 | 191.63 | 26.9 |
| 15.0 | 1.05 | 1.15 | 1.00 | 0.00 | 0.01 | 0.03 | 2.47 | 2.54 | 2.24 | 0.01 | 0.00 | 0.04 | 1.361 | 0.887 | 134.92 | 14.4 |
| 15.5 | -0.25 | -0.60 | -0.20 | 0.01 | 0.01 | 0.00 | 2.24 | 2.15 | 7.22 | 0.00 | 0.00 | -0.01 | 1.330 | 1.456 | 228.81 | 29.9 |
| 16.0 | 0.52 | 0.19 | -2.48 | 0.01 | -0.03 | -0.02 | 1.38 | 1.38 | 1.65 | 0.00 | -0.02 | 0.00 | 0.705 | 1.044 | 169.29 | 28.5 |
| 16.5 | 0.40 | 0.44 | -0.98 | 0.01 | -0.01 | 0.00 | 1.35 | 0.89 | 1.23 | 0.00 | 0.00 | -0.01 | 0.745 | 0.777 | 129.93 | 20.2 |
| 17.0 | 0.30 | 0.45 | -1.03 | 0.00 | 0.00 | 0.02 | 1.14 | 1.55 | 1.13 | 0.00 | 0.01 | 0.01 | 0.769 | 0.827 | 142.57 | 22.6 |
| 17.5 | 0.10 | 0.28 | -0.43 | 0.00 | 0.00 | -0.01 | 1.54 | 1.32 | 0.95 | -0.01 | -0.01 | 0.01 | 0.792 | 0.802 | 142.18 | 19.8 |
| 18.0 | 0.24 | 0.43 | -0.44 | -0.02 | 0.01 | 0.00 | 0.98 | 1.04 | 0.73 | -0.01 | 0.01 | -0.01 | 0.706 | 0.650 | 118.51 | 18.5 |
| 18.5 | 0.44 | 0.53 | -0.04 | -0.01 | -0.01 | 0.02 | 1.08 | 1.13 | 0.56 | -0.01 | -0.01 | 0.01 | 0.800 | 0.576 | 107.98 | 13.1 |
| 19.0 | 0.54 | 0.39 | 0.27 | 0.00 | 0.00 | 0.00 | 1.07 | 1.45 | 1.03 | 0.00 | 0.00 | 0.02 | 0.908 | 0.650 | 125.24 | 10.8 |
| 19.5 | 0.24 | 0.30 | -0.38 | 0.00 | 0.01 | 0.00 | 1.17 | 1.38 | 1.02 | 0.00 | -0.01 | 0.01 | 0.789 | 0.754 | 149.04 | 17.8 |
| 20.0 | 0.43 | 0.42 | -0.09 | 0.00 | 0.00 | -0.01 | 1.02 | 1.19 | 0.50 | -0.01 | 0.01 | 0.02 | 0.773 | 0.585 | 118.57 | 14.6 |
| 20.5 | 0.74 | 0.50 | 0.21 | 0.01 | 0.01 | 0.00 | 0.83 | 0.86 | 0.59 | 0.01 | -0.01 | 0.01 | 0.832 | 0.456 | 94.83 | 7.7 |
| 21.0 | 0.74 | 0.51 | 0.23 | 0.01 | 0.00 | 0.00 | 1.32 | 1.85 | 0.57 | 0.01 | 0.01 | 0.00 | 0.958 | 0.650 | 138.39 | 11.0 |
| 21.5 | -0.21 | 0.31 | 0.16 | 0.00 | -0.01 | 0.00 | 1.06 | 0.81 | 0.51 | 0.00 | 0.01 | 0.00 | 0.666 | 0.595 | 129.71 | 15.0 |
| 22.0 | 0.40 | 0.43 | 0.24 | 0.00 | 0.00 | -0.01 | 0.80 | 1.23 | 0.45 | 0.01 | 0.00 | -0.01 | 0.794 | 0.523 | 116.64 | 9.8 |
| 22.5 | 0.45 | 0.15 | 0.36 | -0.01 | 0.00 | 0.00 | 0.95 | 0.92 | 0.48 | 0.00 | 0.00 | 0.00 | 0.763 | 0.513 | 116.99 | 9.7 |
| 23.0 | 0.16 | 0.28 | 0.45 | 0.01 | 0.01 | -0.01 | 0.78 | 0.95 | 0.52 | 0.01 | 0.00 | 0.00 | 0.743 | 0.506 | 117.90 | 9.9 |
| 23.5 | 0.18 | 0.20 | 0.49 | -0.01 | 0.00 | -0.01 | 0.80 | 0.78 | 0.53 | 0.00 | -0.01 | 0.00 | 0.725 | 0.484 | 115.31 | 9.9 |
| 24.0 | 0.24 | 0.32 | 0.43 | -0.01 | 0.00 | 0.00 | 0.69 | 0.63 | 0.64 | 0.00 | 0.01 | -0.01 | 0.730 | 0.448 | 108.93 | 8.7 |
| 24.5 | 0.39 | 0.41 | 0.44 | 0.00 | 0.00 | -0.01 | 0.60 | 0.76 | 0.70 | 0.00 | 0.00 | 0.00 | 0.779 | 0.442 | 109.65 | 7.3 |
| 25.0 | 0.29 | 0.33 | 0.37 | 0.00 | 0.00 | 0.00 | 0.75 | 0.72 | 0.70 | 0.00 | -0.01 | 0.01 | 0.749 | 0.482 | 122.13 | 9.0 |

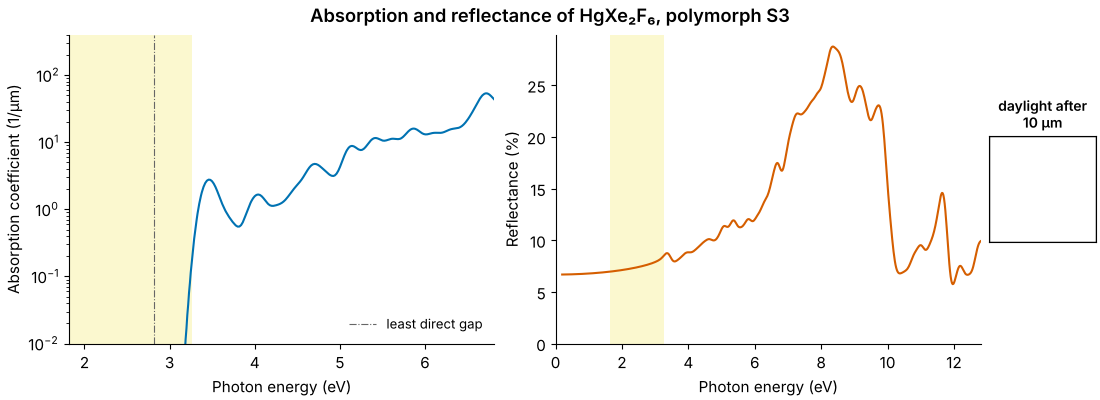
The absorption coefficient of the mean permittivity (left), and the reflectance face on as a mean over polarisations, smoothed by 0.05 eV (middle), moved up by 1.32 eV to HSE06's gap. Yellow marks the visible range. The square is the colour of daylight after 10 µm of the crystal, with no loss to reflection.

Daylight that has passed 10 µm of the crystal has the CIELAB coordinates L* 100, a* 0, b* 0, which is colourless. With no shift it has L* 18, a* 51, b* 28, which is dark red. Daylight and the eye are the CIE's standards, D65 and the observer of 1931. Excitons, which are left out, absorb below the gap, and so could colour it.

These are the most prominent peaks of the mean ε₂ between bands below 13 eV, after smoothing by 0.1 eV. The shares are those of the transitions within 0.25 eV of each, by the shells on which they start and end.

| Energy (eV) | ε₂ | Largest shares |
| --- | --- | --- |
| 3.48 | 0.21 | F p → Hg s 27%, F p → F p 17% and Hg d → Hg s 16% |
| 7.20 | 8.16 | F p → Xe p 41% and F p → F p 33% |
| 11.62 | 2.55 | F p → Xe d 19%, Xe p → Xe d 15% and F p → F p 10% |

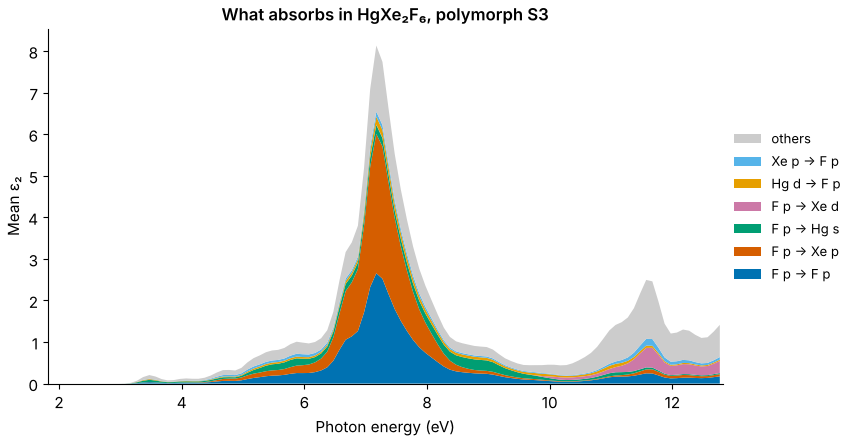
The mean ε₂, moved up by 1.32 eV to HSE06's gap, smoothed by 0.1 eV and split by the shells on which its transitions start and end. The shares are those at the coarser mesh's points, by the states' weights in the atoms' spheres.

#### Energy loss and films

A fast electron loses energy in proportion to −Im(1/ε), which peaks at a plasmon, where ε₁ passes through zero. A peak at which ε₁ stays far from zero comes from transitions between bands, and the main plasmon can lie above the range shown. Local fields, which are left out, move such peaks, and transitions above 30 eV count here only by their static part. The curve is highest near the end of its range, and isn't reliable there, since local fields can damp such a rise strongly and the calculated bands are running out.

A free-standing film of thickness d passes the share |(1 − r²) e^(iδ) / (1 − r² e^(2iδ))|² of the light, with r = (√ε − 1)/(√ε + 1) and δ = 2π √ε d/λ. The table gives it in %, for the mean permittivity.

| Wavelength (nm) | 50 nm | 200 nm | 1000 nm |
| --- | --- | --- | --- |
| 193 | 28.5 | 2.3 | 0.0 |
| 248 | 69.7 | 32.3 | 1.2 |
| 355 | 64.1 | 54.2 | 5.9 |
| 405 | 72.7 | 86.3 | 96.0 |
| 486 | 77.3 | 74.2 | 84.8 |
| 589 | 82.1 | 90.9 | 97.5 |
| 656 | 84.6 | 99.0 | 83.1 |
| 1064 | 93.0 | 79.5 | 88.2 |
| 1550 | 96.5 | 76.6 | 89.7 |
| 2500 | 98.6 | 84.8 | 79.3 |

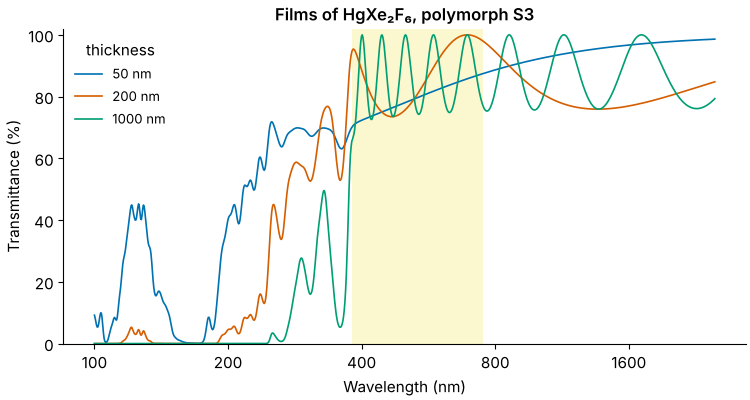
The transmittance of free-standing films of fine grains, with their interference fringes, moved up by 1.32 eV to HSE06's gap. Yellow marks the visible range.

#### Refractive index

Under the gap the principal indices are the roots of the tensor's eigenvalues, and the birefringence is the greatest less the least. The lattice's part, which lowers the index in the infrared, is left out.

| Wavelength (nm) | Least | Middle | Greatest | Mean | Birefringence |
| --- | --- | --- | --- | --- | --- |
| 486 | 1.570 | 1.570 | 2.094 | 1.745 | 0.525 |
| 589 | 1.555 | 1.558 | 2.061 | 1.725 | 0.506 |
| 656 | 1.550 | 1.553 | 2.049 | 1.717 | 0.499 |
| 1064 | 1.538 | 1.542 | 2.019 | 1.700 | 0.481 |
| 1550 | 1.535 | 1.539 | 2.010 | 1.695 | 0.475 |
| 2500 | 1.533 | 1.537 | 2.005 | 1.692 | 0.472 |
| 5000 | 1.532 | 1.537 | 2.003 | 1.691 | 0.471 |

The Abbe number is (n₅₈₉ − 1)/(n₄₈₆ − n₆₅₆) = 0.7248/0.02724 = 27. Infrared phonons and excitons, which are missing, would both lower it.

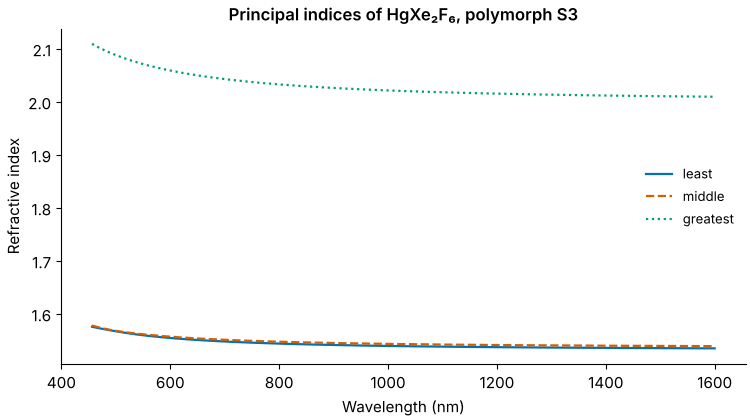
The three principal refractive indices where the crystal doesn't absorb by direct transitions, moved up by 1.32 eV to HSE06's gap. The lattice's part is left out.

Up to 2.11 eV the mean permittivity fits Sellmeier's form n² = 1.9432 + 0.9621 λ²/(λ² − 0.04021), with λ in µm, and misses by 2.8e-05 as a root mean square. From it come the group index, n − λ dn/dλ, and the dispersion of the group velocity, λ³/(2πc²) d²n/dλ². The lattice's part, which turns the dispersion negative in the infrared, is left out.

| Wavelength (nm) | Index | Group index | Dispersion (fs²/mm) |
| --- | --- | --- | --- |
| 589 | 1.741 | 1.823 | 297 |
| 656 | 1.733 | 1.796 | 247 |
| 1064 | 1.715 | 1.736 | 127 |
| 1550 | 1.709 | 1.719 | 82 |
| 2500 | 1.706 | 1.710 | 49 |

#### Excitons

The gap is indirect, so this is the exciton between the two band edges, and not the one that light makes directly. The band structure's run gave the edges' curvatures along x, y and z, as inverse masses in units of the free electron's: 0.231, 0.178, 0.000 for holes and 2.467, 2.152, 0.000 for electrons. Their means are 0.136 and 1.540, so the reduced mass is μ = 1/(0.136 + 1.540) = 0.597. With the electronic permittivity ε = 2.91, the hydrogen model binds an exciton by 13.606 eV × μ/ε² = 962 meV, at a radius of 0.529 Å × ε/μ = 2.6 Å. That radius is under 8 Å, the least at which the model is trusted here, so the number only says that the exciton is tightly bound.

#### As a solar absorber

A film of thickness d with a mirror behind it absorbs the share 1 − exp(−2αd) of each energy in the standard spectrum AM1.5G (ASTM G173, 1000 W/m²), which gives its short-circuit current J. Its dark current is taken as the emission of a perfect absorber with its gap of 2.7105 eV, without spin–orbit coupling, at 300 K: J₀ = 2πq (kT)³ (x² + 2x + 2) exp(−x)/(h³c²) = 8.96e-40 mA/cm², with q the electron's charge and x the gap over kT. So a weak edge lowers the current, and isn't allowed to raise the open-circuit voltage, V = kT ln(J/J₀ + 1)/q. The efficiency is the greatest power on the diode's curve, J × V × the fill factor, over the sunlight's. All the sunlight above the gap would give 3.9 mA/cm² and 8.6%, which is Shockley and Queisser's limit. Defects, reflection and transport are left out.

| Thickness (nm) | J (mA/cm²) | Share of the light above the gap (%) | V (V) | Fill factor | Efficiency (%) |
| --- | --- | --- | --- | --- | --- |
| 50 | 0.12 | 3 | 2.269 | 0.938 | 0.3 |
| 100 | 0.22 | 6 | 2.285 | 0.939 | 0.5 |
| 200 | 0.37 | 9 | 2.299 | 0.939 | 0.8 |
| 500 | 0.63 | 16 | 2.312 | 0.939 | 1.4 |
| 1000 | 0.79 | 20 | 2.318 | 0.939 | 1.7 |
| 2000 | 0.91 | 23 | 2.322 | 0.939 | 2.0 |
| 5000 | 0.99 | 25 | 2.324 | 0.939 | 2.2 |

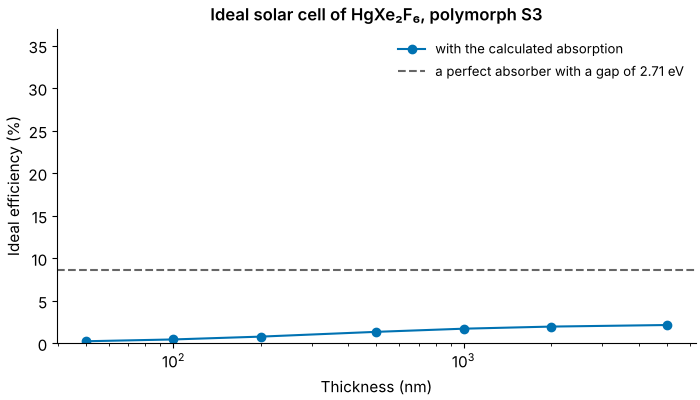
An ideal solar cell's efficiency against the film's thickness, with two passes of the light and a perfect absorber's dark current.

#### Error bars

Each value was found again from the coarser mesh's spectrum, and with the gap raised by its own error bar. Its error bar is the root of the sum of the two changes' squares. That covers the sampling of the Brillouin zone alone, and not along a₃, where both meshes have the same count. The last column has each value with r²SCAN+rVV10's own gap, and so shows how much it hangs on the functional. Neither covers excitons, local fields or the lattice's motion.

|  | Finer mesh | Coarser mesh | Gap raised by its error bar | ± | With no shift |
| --- | --- | --- | --- | --- | --- |
| Mean electronic permittivity after the shift | 2.905 | 2.898 | 2.882 | 0.025 | 3.226 |
| Least principal permittivity | 2.347 | 2.332 | 2.333 | 0.021 | 2.537 |
| Greatest principal permittivity | 4.008 | 4.007 | 3.966 | 0.042 | 4.594 |
| Mean index at 589 nm | 1.7248 | 1.7217 | 1.7164 | 0.0090 | – |
| Birefringence at 589 nm without local fields | 0.5061 | 0.5106 | 0.4985 | 0.0088 | – |
| Abbe number | 26.6 | 27.5 | 28.2 | 1.9 | – |
| Energy at which absorption first reaches 1 per µm (eV) | 3.336 | 3.600 | 3.453 | 0.288 | 2.050 |
| Absorption 0.5 eV above the least direct gap (1/µm) | 0.69 | 0.00 | 0.72 | 0.70 | 0.41 |
| Absorption 1 eV above the least direct gap (1/µm) | 0.55 | 3.17 | 0.57 | 2.62 | 0.35 |
| Ideal solar efficiency of a 500 nm film (%) | 1.36 | 0.65 | 1.04 | 0.77 | 8.82 |
| Ideal solar efficiency of a 2 µm film (%) | 1.98 | 0.85 | 1.48 | 1.23 | 14.57 |
| Solar limit of a perfect absorber with the same gap (%) | 8.64 | 8.64 | 6.70 | 1.94 | 33.53 |
| Reflectance at 589 nm (%) | 7.17 | 7.12 | 7.05 | 0.13 | 9.26 |

The error bar of HSE06's gaps is the 0.1188 eV between its two meshes, and covers the mesh alone.

#### Limits

The least gap is 0.11 eV under the least direct one, and absorption between the two, which needs a phonon, is left out.

HSE06's own direct gap is as low as 2.76 eV at its few points, so the single shift's 2.82 eV is too high.

The shift rests on HSE06. Another hybrid can give another gap, which the error bars don't cover.

The exciton's radius is too small for the hydrogen model, so its binding is only a rough size.

Local fields differ between the axes, so they can change the birefringence by far more than its error bar here. A self-consistent response to a field includes them, and this spectrum doesn't.

Gaussians at a few k-points give the absorption just above the edge as separate bumps, and what they spill under the least direct gap is cut from ε₂ but kept in ε₁. So the onset and any thin film's efficiency are rough.



Further known sources of error: the limited number of empty bands.

## Carrier masses of HgXe2F6 (S3)

The bands are VASP's, in r²SCAN, with a Hubbard U where the polymorph has one.

The values are those of state S3, which stands for the polymorph.

### The bands

The cell, in Å, is the one relaxed in r²SCAN+rVV10, with 54 atoms. Tensors below are in its Cartesian frame, directions in square brackets are the nearest short multiples of its vectors, within 8°, and k-points are fractions of its reciprocal vectors.

```
    4.0361     0.0002    -0.0066
   -0.0025     4.0768    -0.0013
   -0.8412    -0.6863    58.8375
```

The density was found in r²SCAN without spin–orbit coupling, in VASP, with plane waves to 500 eV on a 6×6×2 mesh. rVV10, which serves the forces, is left out.

VASP printed these iterations, with the energy, its change and the residuals:

```
       N       E                     dE             d eps       ncg     rms          rms(c)
DAV:   1    -0.742779849920E+03   -0.74278E+03   -0.98196E+00 29205   0.127E+01    0.418E+00
DAV:   2    -0.742571043602E+03    0.20881E+00   -0.11514E+00 32385   0.584E+00    0.224E+00
DAV:   3    -0.742567452964E+03    0.35906E-02   -0.20187E-01 33795   0.164E+00    0.123E+00
DAV:   4    -0.742568703971E+03   -0.12510E-02   -0.59382E-02 34050   0.132E+00    0.546E-01
DAV:   5    -0.742565543218E+03    0.31608E-02   -0.67848E-03 32685   0.511E-01    0.171E-01
DAV:   6    -0.742565693883E+03   -0.15066E-03   -0.19454E-03 32115   0.164E-01    0.702E-02
DAV:   7    -0.742565804738E+03   -0.11086E-03   -0.11147E-04 14925   0.489E-02    0.170E-02
DAV:   8    -0.742565835180E+03   -0.30442E-04   -0.56006E-05 14145   0.372E-02    0.103E-02
DAV:   9    -0.742565833261E+03    0.19189E-05   -0.22706E-05 13800   0.229E-02
   1 F= -.74256583E+03 E0= -.74256583E+03  d E =-.986966E-11
```

Transport needs the bands' slopes within a few kT of each edge, which a uniform mesh smooths over where a valley is narrow. So the levels were found on a 10×10×2 mesh. No band bends sharply enough near an edge to need a finer spacing there. The mesh has 104 distinct k-points. 37 valence and 2 conduction bands come within 1.2 eV of the edges, and BoltzTraP2 fitted each by a Fourier series that reaches 217 Å in real space. The density, the levels and the fit took 3222 s on 60 CPUs (AMD EPYC).

These are the levels in eV that VASP returned at those k-points, beginning with the nearest to either edge. V1 is the highest valence level and C1 the lowest conduction level.

| k | V3 | V2 | V1 | C1 | C2 |
| --- | --- | --- | --- | --- | --- |
| (0, 0.5, 0) | −0.9018 | −0.8054 | −0.6236 | 2.7904 | 2.8434 |
| (0, 0.5, 0.5) | −0.9018 | −0.8055 | −0.6236 | 2.7904 | 2.8434 |
| (0, 0, 0) | −0.7844 | −0.7562 | −0.7358 | 0.8028 | 1.4642 |
| (0, 0, 0.5) | −0.7845 | −0.7562 | −0.7358 | 0.8028 | 1.4642 |
| (0, 0.4, 0) | −0.8783 | −0.8202 | −0.6402 | 2.6914 | 2.7464 |
| (0, 0.4, 0.5) | −0.8783 | −0.8203 | −0.6402 | 2.6914 | 2.7463 |
| (0.1, 0.5, 0) | −0.8986 | −0.8330 | −0.6446 | 2.7909 | 2.8451 |
| (0.1, 0.5, 0.5) | −0.8986 | −0.8330 | −0.6446 | 2.7909 | 2.8450 |
| (0.1, −0.4, 0) | −0.8880 | −0.8459 | −0.6596 | 2.7055 | 2.7603 |
| (0.1, −0.4, 0.5) | −0.8880 | −0.8459 | −0.6596 | 2.7055 | 2.7603 |
| (0.1, 0.4, 0) | −0.8862 | −0.8451 | −0.6597 | 2.7058 | 2.7622 |
| (0.1, 0.4, 0.5) | −0.8862 | −0.8451 | −0.6598 | 2.7058 | 2.7622 |
| (0.5, 0, 0) | −1.1918 | −0.9726 | −0.6686 | 2.8090 | 2.8638 |
| (0.5, 0, 0.5) | −1.1918 | −0.9727 | −0.6687 | 2.8089 | 2.8638 |
| (0.4, 0, 0) | −1.0741 | −0.9845 | −0.6861 | 2.7217 | 2.7582 |
| (0.4, 0, 0.5) | −1.0740 | −0.9845 | −0.6861 | 2.7218 | 2.7582 |
| (0, 0.3, 0) | −0.8954 | −0.8284 | −0.6888 | 2.2100 | 2.4384 |
| (0, 0.3, 0.5) | −0.8954 | −0.8284 | −0.6888 | 2.2100 | 2.4384 |
| (0.5, 0.1, 0) | −1.1632 | −0.9584 | −0.6922 | 2.8077 | 2.8631 |
| (0.5, 0.1, 0.5) | −1.1632 | −0.9584 | −0.6922 | 2.8076 | 2.8631 |
| (0.2, 0.5, 0) | −0.9151 | −0.8806 | −0.7049 | 2.7885 | 2.8445 |
| (0.2, 0.5, 0.5) | −0.9151 | −0.8806 | −0.7049 | 2.7884 | 2.8446 |
| (0.1, −0.3, 0) | −0.9143 | −0.8503 | −0.7054 | 2.3176 | 2.4881 |
| (0.1, −0.3, 0.5) | −0.9143 | −0.8503 | −0.7054 | 2.3176 | 2.4881 |
| (0.1, 0.3, 0) | −0.9109 | −0.8481 | −0.7057 | 2.3257 | 2.4913 |
| (0.1, 0.3, 0.5) | −0.9109 | −0.8481 | −0.7057 | 2.3257 | 2.4913 |
| (0.4, −0.1, 0) | −1.0663 | −0.9640 | −0.7058 | 2.7299 | 2.7710 |
| (0.4, −0.1, 0.5) | −1.0663 | −0.9640 | −0.7058 | 2.7300 | 2.7710 |
| (0.4, 0.1, 0) | −1.0674 | −0.9638 | −0.7081 | 2.7302 | 2.7738 |
| (0.4, 0.1, 0.5) | −1.0674 | −0.9639 | −0.7081 | 2.7301 | 2.7738 |
| (0.2, −0.4, 0) | −0.9127 | −0.8807 | −0.7157 | 2.7333 | 2.7891 |
| (0.2, −0.4, 0.5) | −0.9127 | −0.8807 | −0.7157 | 2.7333 | 2.7890 |
| (0.2, 0.4, 0) | −0.9095 | −0.8781 | −0.7158 | 2.7336 | 2.7911 |
| (0.2, 0.4, 0.5) | −0.9094 | −0.8780 | −0.7158 | 2.7337 | 2.7911 |
| (0.3, 0, 0) | −0.9752 | −0.9388 | −0.7384 | 2.2955 | 2.4795 |
| (0.3, 0, 0.5) | −0.9752 | −0.9389 | −0.7384 | 2.2955 | 2.4794 |
| (0.3, −0.1, 0) | −0.9710 | −0.9488 | −0.7502 | 2.3829 | 2.5167 |
| (0.3, −0.1, 0.5) | −0.9709 | −0.9488 | −0.7502 | 2.3828 | 2.5168 |
| (0.2, −0.3, 0) | −0.9088 | −0.8753 | −0.7544 | 2.5633 | 2.6073 |
| (0.2, −0.3, 0.5) | −0.9088 | −0.8753 | −0.7544 | 2.5634 | 2.6072 |
| (0.2, 0.3, 0) | −0.9187 | −0.8728 | −0.7547 | 2.5675 | 2.6152 |
| (0.2, 0.3, 0.5) | −0.9187 | −0.8728 | −0.7548 | 2.5676 | 2.6151 |
| (0.3, 0.1, 0) | −0.9707 | −0.9501 | −0.7548 | 2.3928 | 2.5184 |
| (0.3, 0.1, 0.5) | −0.9707 | −0.9501 | −0.7549 | 2.3928 | 2.5184 |
| (0, 0.1, 0) | −0.8199 | −0.8038 | −0.7569 | 0.9938 | 1.6135 |
| (0, 0.1, 0.5) | −0.8197 | −0.8038 | −0.7569 | 0.9938 | 1.6135 |
| (0, 0.2, 0) | −0.8483 | −0.8188 | −0.7570 | 1.5134 | 2.0005 |
| (0, 0.2, 0.5) | −0.8485 | −0.8188 | −0.7570 | 1.5134 | 2.0006 |
| (0.5, 0.2, 0) | −1.1200 | −0.9385 | −0.7613 | 2.8006 | 2.8567 |
| (0.5, 0.2, 0.5) | −1.1201 | −0.9385 | −0.7613 | 2.8006 | 2.8566 |
| (0.4, −0.2, 0) | −1.0550 | −0.9296 | −0.7667 | 2.7472 | 2.7972 |
| (0.4, −0.2, 0.5) | −1.0549 | −0.9296 | −0.7667 | 2.7471 | 2.7972 |
| (0.4, 0.2, 0) | −1.0557 | −0.9294 | −0.7709 | 2.7474 | 2.7999 |
| (0.4, 0.2, 0.5) | −1.0557 | −0.9294 | −0.7709 | 2.7475 | 2.8000 |
| (0.1, 0, 0) | −0.8387 | −0.8249 | −0.7765 | 1.0211 | 1.6293 |
| (0.1, 0, 0.5) | −0.8387 | −0.8249 | −0.7765 | 1.0210 | 1.6293 |
| (0.1, −0.2, 0) | −0.8763 | −0.8473 | −0.7793 | 1.6691 | 2.1097 |
| (0.1, −0.2, 0.5) | −0.8768 | −0.8473 | −0.7793 | 1.6691 | 2.1097 |
| (0.1, 0.2, 0.5) | −0.8772 | −0.8488 | −0.7801 | 1.6767 | 2.1143 |
| (0.1, 0.2, 0) | −0.8765 | −0.8489 | −0.7802 | 1.6767 | 2.1143 |
| (0.3, 0.5, 0) | −0.9543 | −0.9144 | −0.7896 | 2.7781 | 2.8335 |
| (0.3, 0.5, 0.5) | −0.9543 | −0.9144 | −0.7896 | 2.7781 | 2.8335 |
| (0.1, −0.1, 0.5) | −0.8606 | −0.8418 | −0.7930 | 1.1922 | 1.7625 |
| (0.1, −0.1, 0) | −0.8652 | −0.8400 | −0.7931 | 1.1923 | 1.7625 |
| (0.3, −0.2, 0) | −0.9724 | −0.8947 | −0.7933 | 2.5842 | 2.6110 |
| (0.3, −0.2, 0.5) | −0.9723 | −0.8947 | −0.7933 | 2.5843 | 2.6108 |
| (0.1, 0.1, 0.5) | −0.8644 | −0.8441 | −0.7951 | 1.1970 | 1.7658 |
| (0.1, 0.1, 0) | −0.8692 | −0.8422 | −0.7953 | 1.1970 | 1.7658 |
| (0.3, −0.4, 0) | −0.9411 | −0.9027 | −0.7954 | 2.7547 | 2.8104 |
| (0.3, −0.4, 0.5) | −0.9411 | −0.9027 | −0.7954 | 2.7547 | 2.8103 |
| (0.3, 0.4, 0) | −0.9470 | −0.9010 | −0.7956 | 2.7550 | 2.8118 |
| (0.3, 0.4, 0.5) | −0.9470 | −0.9010 | −0.7956 | 2.7550 | 2.8117 |
| (0.3, 0.2, 0) | −0.9742 | −0.8947 | −0.8014 | 2.5889 | 2.6185 |
| (0.3, 0.2, 0.5) | −0.9742 | −0.8947 | −0.8014 | 2.5890 | 2.6184 |
| (0.2, 0, 0.5) | −0.8818 | −0.8381 | −0.8207 | 1.5837 | 2.0454 |
| (0.2, 0, 0) | −0.8819 | −0.8382 | −0.8208 | 1.5837 | 2.0453 |
| (0.2, −0.1, 0.5) | −0.9069 | −0.8605 | −0.8236 | 1.7165 | 2.1397 |
| (0.2, −0.1, 0) | −0.9072 | −0.8604 | −0.8237 | 1.7165 | 2.1397 |
| (0.3, −0.3, 0) | −0.9649 | −0.8564 | −0.8269 | 2.6889 | 2.7390 |
| (0.3, −0.3, 0.5) | −0.9649 | −0.8565 | −0.8269 | 2.6890 | 2.7388 |
| (0.3, 0.3, 0) | −0.9741 | −0.8631 | −0.8273 | 2.6895 | 2.7430 |
| (0.3, 0.3, 0.5) | −0.9742 | −0.8631 | −0.8273 | 2.6894 | 2.7429 |
| (0.2, 0.1, 0.5) | −0.9088 | −0.8625 | −0.8306 | 1.7247 | 2.1439 |
| (0.2, 0.1, 0) | −0.9087 | −0.8624 | −0.8307 | 1.7247 | 2.1439 |
| (0.2, −0.2, 0) | −0.9045 | −0.8505 | −0.8339 | 2.0967 | 2.3705 |
| (0.2, −0.2, 0.5) | −0.9044 | −0.8505 | −0.8339 | 2.0967 | 2.3705 |
| (0.2, 0.2, 0) | −0.9067 | −0.8591 | −0.8350 | 2.1107 | 2.3751 |
| (0.2, 0.2, 0.5) | −0.9068 | −0.8591 | −0.8350 | 2.1107 | 2.3751 |
| (0.4, −0.3, 0) | −1.0360 | −0.8973 | −0.8553 | 2.7599 | 2.8142 |
| (0.4, −0.3, 0.5) | −1.0356 | −0.8973 | −0.8553 | 2.7599 | 2.8142 |
| (0.4, 0.3, 0.5) | −1.0460 | −0.8976 | −0.8604 | 2.7603 | 2.8159 |
| (0.4, 0.3, 0) | −1.0461 | −0.8977 | −0.8605 | 2.7602 | 2.8158 |
| (0.5, 0.3, 0) | −1.0867 | −0.9260 | −0.8610 | 2.7845 | 2.8392 |
| (0.5, 0.3, 0.5) | −1.0865 | −0.9260 | −0.8610 | 2.7845 | 2.8391 |
| (0.4, 0.5, 0) | −0.9668 | −0.9559 | −0.8625 | 2.7635 | 2.8148 |
| (0.4, 0.5, 0.5) | −0.9668 | −0.9560 | −0.8626 | 2.7635 | 2.8148 |
| (0.4, −0.4, 0) | −0.9773 | −0.9324 | −0.8693 | 2.7635 | 2.8178 |
| (0.4, −0.4, 0.5) | −0.9773 | −0.9324 | −0.8693 | 2.7636 | 2.8178 |
| (0.4, 0.4, 0) | −0.9839 | −0.9350 | −0.8703 | 2.7637 | 2.8185 |
| (0.4, 0.4, 0.5) | −0.9840 | −0.9351 | −0.8704 | 2.7637 | 2.8184 |
| (0.5, 0.5, 0) | −0.9858 | −0.9611 | −0.8871 | 2.7563 | 2.8050 |
| (0.5, 0.5, 0.5) | −0.9858 | −0.9611 | −0.8871 | 2.7563 | 2.8050 |
| (0.5, 0.4, 0) | −1.0070 | −0.9536 | −0.9043 | 2.7652 | 2.8161 |
| (0.5, 0.4, 0.5) | −1.0070 | −0.9537 | −0.9043 | 2.7652 | 2.8161 |

BoltzTraP2 returned −0.6236 eV for the valence band's top and 0.8028 eV for the conduction band's bottom. Their difference is a gap of 1.426 eV, against 1.386 eV in the run that relaxed the cell, which had rVV10 and other settings. A semilocal gap is too narrow, and a hybrid functional widens it by mixing in exact exchange. In separate runs in our DFT code, the dielectric-dependent hybrid of r²SCAN made this state's gap 3.146 eV wider than r²SCAN did, so for transport the two sides were moved that much further apart. That matters only for carriers that heat excites across it, and leaves the masses as they are.

A series can swing between its points, so 40 further k-points beside the edges were calculated and kept out of the fit:

| k | V1 calculated | V1 fitted | C1 calculated | C1 fitted |
| --- | --- | --- | --- | --- |
| (0.003, −0.007, −0.022) | −0.7361 | −0.7360 | 0.8040 | 0.8040 |
| (−0.016, −0.005, 0.056) | −0.7390 | −0.7369 | 0.8090 | 0.8093 |
| (−0.01, 0.019, −0.141) | −0.7375 | −0.7372 | 0.8120 | 0.8124 |
| (−0.041, 0.035, 0.114) | −0.7508 | −0.7464 | 0.8641 | 0.8662 |
| (0.003, −0.007, 0.479) | −0.7360 | −0.7360 | 0.8040 | 0.8040 |
| (−0.016, −0.005, −0.444) | −0.7389 | −0.7369 | 0.8090 | 0.8093 |
| (−0.01, 0.019, 0.359) | −0.7375 | −0.7372 | 0.8120 | 0.8124 |
| (−0.041, 0.035, −0.387) | −0.7508 | −0.7464 | 0.8641 | 0.8662 |
| (0.003, 0.093, −0.022) | −0.7541 | −0.7549 | 0.9684 | 0.9689 |
| (−0.016, 0.095, 0.056) | −0.7558 | −0.7563 | 0.9797 | 0.9803 |
| (−0.01, 0.119, −0.141) | −0.7659 | −0.7622 | 1.0728 | 1.0713 |
| (−0.041, 0.135, 0.114) | −0.7809 | −0.7701 | 1.1768 | 1.1746 |
| (0.003, 0.093, 0.479) | −0.7542 | −0.7549 | 0.9684 | 0.9689 |
| (−0.016, 0.095, −0.444) | −0.7558 | −0.7563 | 0.9796 | 0.9803 |
| (−0.01, 0.119, 0.359) | −0.7659 | −0.7622 | 1.0728 | 1.0713 |
| (−0.041, 0.135, −0.387) | −0.7808 | −0.7701 | 1.1768 | 1.1746 |
| (0.003, 0.393, −0.022) | −0.6426 | −0.6425 | 2.6764 | 2.6716 |
| (−0.016, 0.395, 0.056) | −0.6424 | −0.6423 | 2.6809 | 2.6773 |
| (−0.01, 0.419, −0.141) | −0.6346 | −0.6350 | 2.7259 | 2.7338 |
| (−0.041, 0.435, 0.114) | −0.6339 | −0.6345 | 2.7501 | 2.7585 |
| (0.003, 0.393, 0.479) | −0.6426 | −0.6425 | 2.6764 | 2.6716 |
| (−0.016, 0.395, −0.444) | −0.6424 | −0.6423 | 2.6810 | 2.6773 |
| (−0.01, 0.419, 0.359) | −0.6346 | −0.6350 | 2.7259 | 2.7338 |
| (−0.041, 0.435, −0.387) | −0.6339 | −0.6345 | 2.7501 | 2.7585 |
| (0.003, 0.493, −0.022) | −0.6237 | −0.6237 | 2.7899 | 2.7901 |
| (−0.016, 0.495, 0.056) | −0.6241 | −0.6242 | 2.7902 | 2.7905 |
| (−0.01, −0.481, −0.141) | −0.6243 | −0.6245 | 2.7868 | 2.7884 |
| (−0.041, −0.465, 0.114) | −0.6292 | −0.6294 | 2.7784 | 2.7828 |
| (0.003, 0.493, 0.479) | −0.6237 | −0.6237 | 2.7899 | 2.7901 |
| (−0.016, 0.495, −0.444) | −0.6241 | −0.6242 | 2.7902 | 2.7905 |
| (−0.01, −0.481, 0.359) | −0.6244 | −0.6245 | 2.7868 | 2.7884 |
| (−0.041, −0.465, −0.387) | −0.6291 | −0.6294 | 2.7785 | 2.7828 |
| (0.103, −0.007, −0.022) | −0.7776 | −0.7787 | 1.0340 | 1.0338 |
| (0.084, −0.005, 0.056) | −0.7705 | −0.7655 | 0.9602 | 0.9615 |
| (0.09, 0.019, −0.141) | −0.7738 | −0.7709 | 0.9891 | 0.9903 |
| (0.059, 0.035, 0.114) | −0.7620 | −0.7546 | 0.9051 | 0.9079 |
| (0.103, 0.493, −0.022) | −0.6459 | −0.6459 | 2.7904 | 2.7904 |
| (0.084, 0.495, 0.056) | −0.6386 | −0.6386 | 2.7906 | 2.7911 |
| (0.09, −0.481, −0.141) | −0.6413 | −0.6414 | 2.7876 | 2.7889 |
| (0.059, −0.465, 0.114) | −0.6330 | −0.6332 | 2.7788 | 2.7833 |

Over all the bands, weighted by how near each level is to its edge, the root mean square miss is 3.8 meV. The series doesn't overshoot the calculated edges.

### Valleys and band edges

A valley is a minimum of a band's distance from the gap. Minima with a barrier of under 15 meV between them count as one valley, which is placed at a point of symmetry if it holds one, and its depth is that of its lowest point. These lie within 0.3 eV of their edge. Copies are those that symmetry makes, less any that are joined in that way, and more copies or bands hold more carriers at the same energy.

| Carriers | k | Depth (eV) | Copies | Bands |
| --- | --- | --- | --- | --- |
| holes | (0, 0.5, 0.5) | 0.000 | 1 | 1 |
| holes | (0.5, 0, 0) | 0.045 | 1 | 1 |
| holes | (0, 0, 0.5) | 0.112 | 1 | 1 |
| holes | (0, 0, 0) | 0.133 | 1 | 1 |
| holes | (0, 0, 0) | 0.161 | 1 | 1 |
| holes | (0, 0.5, 0) | 0.182 | 1 | 1 |
| holes | (0, 0, 0) | 0.183 | 1 | 1 |
| holes | (0, 0, 0) | 0.218 | 1 | 2 |
| holes | (0, 0, 0) | 0.245 | 1 | 1 |
| holes | (0, 0.396, 0) | 0.255 | 2 | 1 |
| electrons | (0, 0, 0) | 0.000 | 1 | 1 |

The highest valence band is 0.28 eV wide among the calculated points, and the lowest conduction band 2.01 eV.

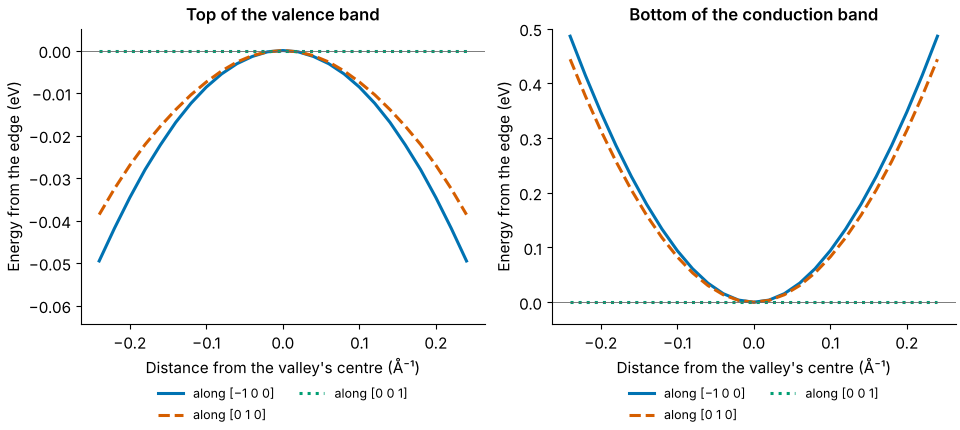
The interpolated bands of HgXe2F6 (S3) near each edge, in r²SCAN, along the three principal axes of that side's conductivity. Thick lines are the band at the edge, and thin ones any of the next three that come into view. The two panels have their own scales.

The band at the holes' edge, in eV from that edge, through k = (0, 0.5, 0.5):

| Distance (Å⁻¹) | Along [−1 0 0] | Along [0 1 0] | Along [0 0 1] |
| --- | --- | --- | --- |
| −0.24 | −0.0495 | −0.0386 | 0.0000 |
| −0.22 | −0.0418 | −0.0325 | 0.0000 |
| −0.20 | −0.0346 | −0.0270 | 0.0000 |
| −0.18 | −0.0280 | −0.0221 | 0.0000 |
| −0.16 | −0.0222 | −0.0178 | 0.0000 |
| −0.14 | −0.0169 | −0.0139 | 0.0000 |
| −0.12 | −0.0124 | −0.0104 | 0.0000 |
| −0.10 | −0.0086 | −0.0074 | 0.0000 |
| −0.08 | −0.0055 | −0.0048 | 0.0000 |
| −0.06 | −0.0031 | −0.0027 | 0.0000 |
| −0.04 | −0.0014 | −0.0012 | 0.0000 |
| −0.02 | −0.0003 | −0.0003 | 0.0000 |
| 0.00 | 0.0000 | 0.0000 | 0.0000 |
| 0.02 | −0.0003 | −0.0003 | 0.0000 |
| 0.04 | −0.0014 | −0.0012 | 0.0000 |
| 0.06 | −0.0031 | −0.0027 | 0.0000 |
| 0.08 | −0.0055 | −0.0048 | 0.0000 |
| 0.10 | −0.0086 | −0.0074 | 0.0000 |
| 0.12 | −0.0124 | −0.0104 | 0.0000 |
| 0.14 | −0.0169 | −0.0139 | 0.0000 |
| 0.16 | −0.0222 | −0.0178 | 0.0000 |
| 0.18 | −0.0280 | −0.0221 | 0.0000 |
| 0.20 | −0.0346 | −0.0270 | 0.0000 |
| 0.22 | −0.0418 | −0.0325 | 0.0000 |
| 0.24 | −0.0495 | −0.0386 | 0.0000 |

Its rise is its mean move away from the gap at ±0.04 Å⁻¹, and a parabola has m/mₑ = 3.81 eV Å² × k² over that rise. These masses are the fitted series' at this one point, and the next section's average over all the warm carriers. A rise that is smaller than the fit's miss of 3.8 meV gives only a rough one.

| Along | Rise (meV) | Mass (mₑ) |
| --- | --- | --- |
| [−1 0 0] | 1.40 | 4.4 |
| [0 1 0] | 1.20 | 5.1 |
| [0 0 1] | 0.00 | flat |

The band at the electrons' edge, in eV from that edge, through k = (0, 0, 0):

| Distance (Å⁻¹) | Along [−1 0 0] | Along [0 1 0] | Along [0 0 1] |
| --- | --- | --- | --- |
| −0.24 | 0.4862 | 0.4441 | 0.0000 |
| −0.22 | 0.4144 | 0.3765 | 0.0000 |
| −0.20 | 0.3477 | 0.3141 | 0.0000 |
| −0.18 | 0.2861 | 0.2570 | 0.0000 |
| −0.16 | 0.2298 | 0.2052 | 0.0000 |
| −0.14 | 0.1789 | 0.1588 | 0.0000 |
| −0.12 | 0.1337 | 0.1180 | 0.0000 |
| −0.10 | 0.0943 | 0.0829 | 0.0000 |
| −0.08 | 0.0612 | 0.0536 | 0.0000 |
| −0.06 | 0.0349 | 0.0305 | 0.0000 |
| −0.04 | 0.0157 | 0.0137 | 0.0000 |
| −0.02 | 0.0039 | 0.0034 | 0.0000 |
| 0.00 | 0.0000 | 0.0000 | 0.0000 |
| 0.02 | 0.0039 | 0.0034 | 0.0000 |
| 0.04 | 0.0157 | 0.0137 | 0.0000 |
| 0.06 | 0.0349 | 0.0305 | 0.0000 |
| 0.08 | 0.0612 | 0.0536 | 0.0000 |
| 0.10 | 0.0943 | 0.0829 | 0.0000 |
| 0.12 | 0.1337 | 0.1180 | 0.0000 |
| 0.14 | 0.1789 | 0.1588 | 0.0000 |
| 0.16 | 0.2298 | 0.2052 | 0.0000 |
| 0.18 | 0.2861 | 0.2570 | 0.0000 |
| 0.20 | 0.3477 | 0.3141 | 0.0000 |
| 0.22 | 0.4144 | 0.3765 | 0.0000 |
| 0.24 | 0.4862 | 0.4441 | 0.0000 |

Its rises and masses are found in the same way.

| Along | Rise (meV) | Mass (mₑ) |
| --- | --- | --- |
| [−1 0 0] | 15.70 | 0.39 |
| [0 1 0] | 13.70 | 0.44 |
| [0 0 1] | 0.00 | flat |

### Effective masses

The mass that counts for conduction averages over every valley and band that the carriers occupy. With one time τ between collisions, σ = ne²τ/m, so the calculated σ/τ and n give the tensor 1/m without any knowledge of τ.

For holes at 300 K, BoltzTraP2 returned these densities and conductivities, with σ/τ in 10¹⁶ S/(m s):

| Fermi level into the band (eV) | Holes per cm³ | xx | xy | xz | yy | yz | zz |
| --- | --- | --- | --- | --- | --- | --- | --- |
| −0.240 | 1.02×10¹⁶ | 0.0059 | 0.0000 | 0.0000 | 0.0051 | 0.0000 | 0.0000 |
| −0.220 | 2.21×10¹⁶ | 0.0128 | −0.0001 | 0.0000 | 0.0111 | 0.0000 | 0.0000 |
| −0.200 | 4.80×10¹⁶ | 0.0277 | −0.0002 | 0.0000 | 0.0240 | 0.0000 | 0.0000 |
| −0.180 | 1.04×10¹⁷ | 0.0600 | −0.0004 | −0.0001 | 0.0520 | 0.0000 | 0.0000 |
| −0.160 | 2.25×10¹⁷ | 0.1301 | −0.0009 | −0.0002 | 0.1128 | 0.0000 | 0.0000 |
| −0.140 | 4.88×10¹⁷ | 0.2816 | −0.0019 | −0.0005 | 0.2442 | −0.0001 | 0.0000 |
| −0.120 | 1.05×10¹⁸ | 0.6090 | −0.0041 | −0.0010 | 0.5282 | −0.0002 | 0.0000 |
| −0.100 | 2.28×10¹⁸ | 1.3135 | −0.0088 | −0.0021 | 1.1396 | −0.0003 | 0.0000 |
| −0.080 | 4.88×10¹⁸ | 2.8168 | −0.0190 | −0.0046 | 2.4458 | −0.0007 | 0.0000 |
| −0.060 | 1.04×10¹⁹ | 5.9702 | −0.0408 | −0.0097 | 5.1922 | −0.0016 | 0.0001 |
| −0.040 | 2.15×10¹⁹ | 12.3636 | −0.0868 | −0.0201 | 10.7883 | −0.0033 | 0.0001 |
| −0.020 | 4.30×10¹⁹ | 24.5591 | −0.1812 | −0.0399 | 21.5689 | −0.0065 | 0.0002 |
| 0.000 | 8.07×10¹⁹ | 45.7464 | −0.3665 | −0.0743 | 40.6300 | −0.0123 | 0.0005 |

Between those rows, the 1.0×10¹⁷ holes per cm³ of a net doping of 10¹⁷ have this σ/τ, in the same unit:

```
    0.057762    -0.000385    -0.000094
   -0.000385     0.050083    -0.000015
   -0.000094    -0.000015     0.000001
```

Dividing by ne²/mₑ = 0.2818, also in that unit, gives 1/m in 1/mₑ:

```
    0.20498    -0.00137    -0.00033
   -0.00137     0.17773    -0.00005
   -0.00033    -0.00005     0.00000
```

Its principal masses are 4.9 along [1 0 0], 5.6 along [0 1 0] and over 30 along [0 0 1]. The conductivity mass of grains side by side is their harmonic mean, 7.84 mₑ. The Fermi level lies 0.181 eV from the edge, inside the gap, where one parabolic band of free electrons would hold 2.28×10¹⁶ per cm³. The density-of-states mass is therefore (1.00×10¹⁷/2.28×10¹⁶)^(2/3) = 2.68 mₑ.

With four different tenths of the k-points left out of the fit, though never the two at the edges, the conductivity mass is 7.834, 7.840, 7.776 and 7.839. Its largest change, 0.063 mₑ, is taken as the error from the sampling.

For electrons at 300 K, BoltzTraP2 returned these densities and conductivities, with σ/τ in 10¹⁶ S/(m s):

| Fermi level into the band (eV) | Electrons per cm³ | xx | xy | xz | yy | yz | zz |
| --- | --- | --- | --- | --- | --- | --- | --- |
| −0.170 | 1.08×10¹⁶ | 0.0756 | 0.0005 | −0.0001 | 0.0661 | 0.0000 | 0.0000 |
| −0.150 | 2.34×10¹⁶ | 0.1638 | 0.0011 | −0.0003 | 0.1431 | 0.0000 | 0.0000 |
| −0.130 | 5.07×10¹⁶ | 0.3543 | 0.0024 | −0.0006 | 0.3096 | −0.0001 | 0.0000 |
| −0.110 | 1.09×10¹⁷ | 0.7651 | 0.0052 | −0.0012 | 0.6685 | −0.0002 | 0.0000 |
| −0.090 | 2.35×10¹⁷ | 1.6450 | 0.0113 | −0.0027 | 1.4372 | −0.0005 | 0.0000 |
| −0.070 | 5.01×10¹⁷ | 3.5041 | 0.0239 | −0.0057 | 3.0617 | −0.0010 | 0.0000 |
| −0.050 | 1.05×10¹⁸ | 7.3258 | 0.0497 | −0.0119 | 6.4016 | −0.0021 | 0.0000 |
| −0.030 | 2.12×10¹⁸ | 14.7788 | 0.0990 | −0.0241 | 12.9172 | −0.0043 | 0.0000 |
| −0.010 | 4.04×10¹⁸ | 28.0647 | 0.1840 | −0.0457 | 24.5410 | −0.0081 | 0.0001 |
| +0.010 | 7.06×10¹⁸ | 48.8963 | 0.3105 | −0.0796 | 42.7940 | −0.0141 | 0.0001 |
| +0.030 | 1.12×10¹⁹ | 77.1555 | 0.4721 | −0.1256 | 67.6235 | −0.0222 | 0.0002 |
| +0.050 | 1.63×10¹⁹ | 110.9510 | 0.6545 | −0.1806 | 97.4368 | −0.0319 | 0.0003 |
| +0.070 | 2.19×10¹⁹ | 148.0020 | 0.8439 | −0.2409 | 130.2820 | −0.0426 | 0.0004 |
| +0.090 | 2.79×10¹⁹ | 186.5720 | 1.0450 | −0.3037 | 164.6740 | −0.0538 | 0.0005 |
| +0.110 | 3.41×10¹⁹ | 225.6070 | 1.2830 | −0.3673 | 199.6830 | −0.0653 | 0.0006 |
| +0.130 | 4.04×10¹⁹ | 264.5850 | 1.5429 | −0.4307 | 234.8210 | −0.0769 | 0.0007 |

Between those rows, the 1.0×10¹⁷ electrons per cm³ of a net doping of 10¹⁷ have this σ/τ, in the same unit:

```
    0.6993     0.0048    -0.0011
    0.0048     0.6110    -0.0002
   -0.0011    -0.0002     0.0000
```

Dividing by ne²/mₑ = 0.2818, also in that unit, gives 1/m in 1/mₑ:

```
    2.482     0.017    -0.004
    0.017     2.168    -0.001
   -0.004    -0.001     0.000
```

Its principal masses are 0.40 along [1 0 0], 0.46 along [0 1 0] and over 30 along [0 0 1]. The conductivity mass of grains side by side is their harmonic mean, 0.645 mₑ. The Fermi level lies 0.112 eV from the edge, inside the gap, where one parabolic band of free electrons would hold 3.24×10¹⁷ per cm³. The density-of-states mass is therefore (1.00×10¹⁷/3.24×10¹⁷)^(2/3) = 0.457 mₑ.

With four different tenths of the k-points left out of the fit, though never the two at the edges, the conductivity mass is 0.6450, 0.6454, 0.6445 and 0.6452. Its largest change, 6.9×10⁻⁴ mₑ, is taken as the error from the sampling. BoltzTraP2's four fits and sums, for both carriers, took 68 s on 4 CPUs (Intel Xeon).

Hotter carriers reach further from the edge, where a band is no longer a parabola and other valleys begin:

| Carriers | T (K) | Lightest | Middle | Heaviest | Conductivity mass | Density-of-states mass |
| --- | --- | --- | --- | --- | --- | --- |
| holes | 300 | 4.88 | 5.63 | over 30 | 7.84 | 2.68 |
| holes | 600 | 5.69 | 6.91 | over 30 | 9.36 | 2.70 |
| holes | 900 | 6.97 | 9.48 | over 30 | 12.0 | 2.97 |
| electrons | 300 | 0.403 | 0.461 | over 30 | 0.645 | 0.457 |
| electrons | 600 | 0.417 | 0.474 | over 30 | 0.666 | 0.367 |
| electrons | 900 | 0.430 | 0.485 | over 30 | 0.684 | 0.324 |

### The undoped crystal

A band holds carriers as N = 2(m kT/2πħ²)^(3/2) levels at its edge would, with m the density-of-states mass above. Heat then excites nᵢ = √(N_c N_v) exp(−E_g/2kT) of each kind. The gap is 1.426 + 3.146 = 4.572 eV, with the correction from the dielectric-dependent hybrid of r²SCAN, and is kept at its value for atoms at rest. Hybrids differ in how much exact exchange they mix in, and so in the gap. In the calculation of this polymorph's optics, HSE06 widens it by 2.711 − 1.388 = 1.323 eV. That would multiply nᵢ at 300 K by exp((3.146 − 1.323) eV/2kT), which is about 2.1×10¹⁵, and shows how uncertain nᵢ is.

| T (K) | N_c (per cm³) | N_v (per cm³) | E_g/2kT | nᵢ (per cm³) | Fermi level above the valence top (eV) |
| --- | --- | --- | --- | --- | --- |
| 300 | 7.75×10¹⁸ | 1.10×10²⁰ | 88.43 | 1.14×10⁻¹⁹ | 2.320 |
| 600 | 1.58×10¹⁹ | 3.16×10²⁰ | 44.22 | 4.42 | 2.364 |
| 900 | 2.41×10¹⁹ | 6.69×10²⁰ | 29.48 | 2.00×10⁷ | 2.415 |

### The Hall effect

With one kind of carrier alone, a Hall measurement gives n/r in place of the carriers' density n. With one time between collisions, the factor r is 1 for a single parabolic band, and departs from it where bands are warped or where light and heavy carriers conduct together. The sums were taken on a mesh of 125×125×9. For each carrier, S is the sum of v²(−∂f/∂E) along an axis, in 1/mₑ, and A is that of the slopes times the band's curvature in the plane of two axes, in 1/mₑ². For a field along axis 3, r₃ = A₁₂/(S₁S₂), and likewise for the others. None is given where the carriers would have to move along an axis with a mass over 3, since they would hop. A time that changes with energy would raise r. The fit and these sums took 39 s on 16 CPUs (AMD EPYC).

For electrons, axes 1, 2 and 3 lie along [−1 0 0], [0 1 0] and [0 0 1].

| T (K) | Per cm³ | S₁ | S₂ | S₃ | A₂₃ | A₁₃ | A₁₂ | r₃ |
| --- | --- | --- | --- | --- | --- | --- | --- | --- |
| 300 | 10¹⁷ | 2.480 | 2.168 | 4.875×10⁻⁸ | 1.433×10⁻⁷ | −8.135×10⁻⁸ | 5.379 | 1.00 |
| 300 | 10¹⁹ | 2.445 | 2.143 | 5.018×10⁻⁸ | 1.392×10⁻⁷ | −2.480×10⁻⁷ | 5.242 | 1.00 |
| 300 | 10²⁰ | 2.125 | 1.927 | 1.591×10⁻⁷ | 1.106×10⁻⁷ | 5.617×10⁻⁷ | 4.097 | 1.00 |
| 600 | 10¹⁷ | 2.395 | 2.109 | 9.805×10⁻⁸ | 2.583×10⁻⁷ | −2.962×10⁻⁷ | 5.058 | 1.00 |
| 600 | 10¹⁹ | 2.368 | 2.090 | 1.165×10⁻⁷ | 3.025×10⁻⁷ | −3.522×10⁻⁷ | 4.956 | 1.00 |
| 600 | 10²⁰ | 2.111 | 1.918 | 1.525×10⁻⁷ | 2.328×10⁻⁷ | 4.469×10⁻⁷ | 4.053 | 1.00 |
| 900 | 10¹⁷ | 2.323 | 2.060 | 1.322×10⁻⁷ | 3.237×10⁻⁷ | −2.276×10⁻⁷ | 4.800 | 1.00 |
| 900 | 10¹⁹ | 2.300 | 2.044 | 1.446×10⁻⁷ | 3.490×10⁻⁷ | −2.147×10⁻⁷ | 4.717 | 1.00 |

### Limits

A mass's error bar is its largest change when a tenth of the k-points is left out of the fit. That covers the sampling alone, and not the functional or the model. Along [0 0 1] the electrons' mass is over 3, so their motion that way would be by hopping, and band transport's values along it aren't to be believed. Spin–orbit coupling is left out of S3, though heavy elements make up much of a band edge in the run that relaxed the cell, so that side's mass is uncertain. No Boltzmann mobility is given for holes. The holes' conductivity mass is over 3 electron masses, so they would go only about an atomic spacing between collisions, and band transport doesn't describe them. No Boltzmann mobility is given for electrons. It would need the static permittivity and the elastic constants of this cell from DFT. Whether the crystal can be doped is a question for its defects.

## Thermoelectric transport in HgXe2F6 (S3)

The bands are VASP's, in r²SCAN, with a Hubbard U where the polymorph has one.

The values are those of state S3, which stands for the polymorph. The bands, and any rates of scattering, are those of the calculation of the carriers.

### From the bands alone

The Seebeck coefficient S is the mean entropy that a carrier takes with it, over its charge. It depends on how the time between collisions changes with energy, and not on its size, so with few carriers, all of one kind, the bands nearly settle it. Rigid bands are filled to each doping. Two simple models show how much it hangs on the scattering: one time for all carriers, and a rate in proportion to the density of states, as sound waves give. σ/τ is the conductivity for each second of that one time. A mean S is tr(σS)/tr σ, in which each direction counts by its conductivity, so off-diagonal terms can put it outside the three entries shown. The second model's rate can turn the sign of S, which is that model's doing and no prediction. Where heat excites about as many carriers as the doping gives, electrons and holes cancel in S, which then hangs on the gap and on the ratio of their times.

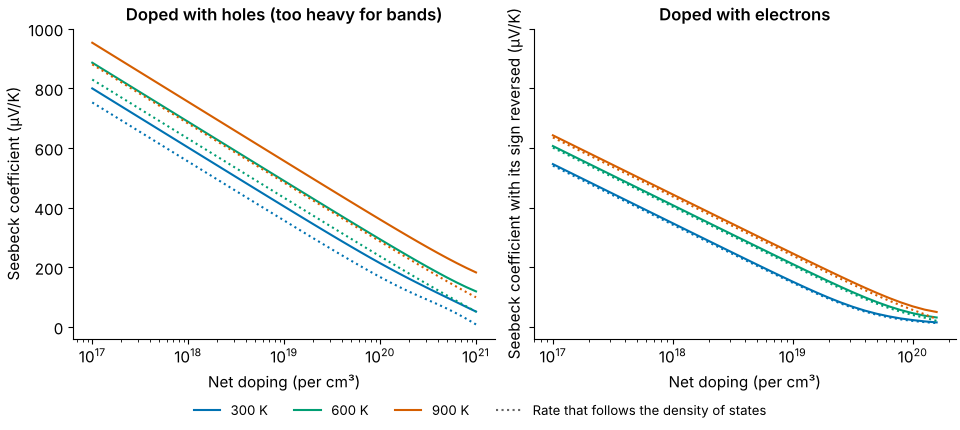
The Seebeck coefficient of HgXe2F6 (S3) from its bands alone, for grains side by side. Solid lines give every carrier the same time between collisions, and dotted ones a rate of scattering in proportion to the density of states. Where the carriers are too heavy for bands, the values are only formal.

With holes, which are too heavy for band transport, so that these are formal values, BoltzTraP2's sums give the following, with S in μV/K:

| T (K) | Net doping per cm³ | Fermi level into the band (eV) | S xx | S yy | S zz | Mean S | Mean S in the second model | σ/τ (S/(m s)) |
| --- | --- | --- | --- | --- | --- | --- | --- | --- |
| 300 | 10¹⁷ | −0.181 | +797 | +803 | +1246 | +800 | +753 | 3.59×10¹⁴ |
| 300 | 3×10¹⁷ | −0.153 | +702 | +709 | +1151 | +705 | +658 | 1.08×10¹⁵ |
| 300 | 10¹⁸ | −0.121 | +599 | +605 | +1047 | +602 | +554 | 3.59×10¹⁵ |
| 300 | 3×10¹⁸ | −0.093 | +504 | +510 | +953 | +507 | +460 | 1.08×10¹⁶ |
| 300 | 10¹⁹ | −0.061 | +401 | +407 | +851 | +404 | +357 | 3.59×10¹⁶ |
| 300 | 3×10¹⁹ | −0.031 | +309 | +314 | +763 | +311 | +264 | 1.07×10¹⁷ |
| 300 | 10²⁰ | +0.007 | +212 | +215 | +681 | +214 | +167 | 3.56×10¹⁷ |
| 300 | 3×10²⁰ | +0.054 | +137 | +129 | +612 | +133 | +93 | 1.05×10¹⁸ |
| 300 | 10²¹ | +0.135 | +63 | +36 | +378 | +51 | +8 | 3.01×10¹⁸ |
| 600 | 10¹⁷ | −0.417 | +895 | +876 | +1231 | +886 | +830 | 3.01×10¹⁴ |
| 600 | 3×10¹⁷ | −0.360 | +800 | +781 | +1136 | +792 | +735 | 9.03×10¹⁴ |
| 600 | 10¹⁸ | −0.297 | +697 | +677 | +1032 | +688 | +631 | 3.01×10¹⁵ |
| 600 | 3×10¹⁸ | −0.241 | +602 | +583 | +938 | +593 | +537 | 9.03×10¹⁵ |
| 600 | 10¹⁹ | −0.178 | +498 | +479 | +833 | +490 | +433 | 3.00×10¹⁶ |
| 600 | 3×10¹⁹ | −0.120 | +405 | +385 | +737 | +396 | +339 | 8.98×10¹⁶ |
| 600 | 10²⁰ | −0.054 | +303 | +282 | +627 | +294 | +237 | 2.95×10¹⁷ |
| 600 | 3×10²⁰ | +0.013 | +216 | +190 | +517 | +204 | +146 | 8.43×10¹⁷ |
| 600 | 10²¹ | +0.105 | +132 | +100 | +372 | +119 | +51 | 2.34×10¹⁸ |
| 900 | 10¹⁷ | −0.683 | +965 | +937 | +1217 | +953 | +881 | 2.34×10¹⁴ |
| 900 | 3×10¹⁷ | −0.598 | +870 | +843 | +1122 | +859 | +786 | 7.02×10¹⁴ |
| 900 | 10¹⁸ | −0.505 | +766 | +739 | +1018 | +755 | +682 | 2.34×10¹⁵ |
| 900 | 3×10¹⁸ | −0.419 | +672 | +644 | +924 | +660 | +588 | 7.02×10¹⁵ |
| 900 | 10¹⁹ | −0.326 | +568 | +541 | +820 | +557 | +484 | 2.34×10¹⁶ |
| 900 | 3×10¹⁹ | −0.240 | +474 | +446 | +724 | +462 | +389 | 6.98×10¹⁶ |
| 900 | 10²⁰ | −0.144 | +372 | +344 | +619 | +360 | +287 | 2.29×10¹⁷ |
| 900 | 3×10²⁰ | −0.052 | +282 | +253 | +518 | +270 | +194 | 6.63×10¹⁷ |
| 900 | 10²¹ | +0.061 | +194 | +166 | +399 | +183 | +99 | 1.95×10¹⁸ |

With four different tenths of the k-points left out of the fit, the mean S at 300 K and 10¹⁹ holes per cm³ is +404.1, +404.0, +402.4 and +403.9.

With electrons, BoltzTraP2's sums give the following, with S in μV/K:

| T (K) | Net doping per cm³ | Fermi level into the band (eV) | S xx | S yy | S zz | Mean S | Mean S in the second model | σ/τ (S/(m s)) |
| --- | --- | --- | --- | --- | --- | --- | --- | --- |
| 300 | 10¹⁷ | −0.112 | −546 | −546 | −585 | −546 | −541 | 4.37×10¹⁵ |
| 300 | 3×10¹⁷ | −0.084 | −451 | −452 | −494 | −451 | −446 | 1.31×10¹⁶ |
| 300 | 10¹⁸ | −0.051 | −348 | −348 | −400 | −348 | −343 | 4.36×10¹⁶ |
| 300 | 3×10¹⁸ | −0.019 | −253 | −254 | −332 | −253 | −249 | 1.31×10¹⁷ |
| 300 | 10¹⁹ | +0.025 | −151 | −152 | −280 | −152 | −148 | 4.31×10¹⁷ |
| 300 | 3×10¹⁹ | +0.097 | −70 | −71 | −166 | −71 | −67 | 1.26×10¹⁸ |
| 300 | 10²⁰ | +0.307 | −23 | −23 | +5 | −23 | −20 | 3.80×10¹⁸ |
| 600 | 10¹⁷ | −0.262 | −606 | −607 | −698 | −607 | −601 | 4.23×10¹⁵ |
| 600 | 3×10¹⁷ | −0.205 | −511 | −513 | −604 | −512 | −507 | 1.27×10¹⁶ |
| 600 | 10¹⁸ | −0.141 | −408 | −409 | −500 | −408 | −403 | 4.23×10¹⁶ |
| 600 | 3×10¹⁸ | −0.081 | −313 | −314 | −404 | −314 | −308 | 1.27×10¹⁷ |
| 600 | 10¹⁹ | −0.007 | −210 | −211 | −293 | −211 | −205 | 4.19×10¹⁷ |
| 600 | 3×10¹⁹ | +0.088 | −120 | −121 | −169 | −121 | −115 | 1.23×10¹⁸ |
| 600 | 10²⁰ | +0.306 | −45 | −47 | +4 | −46 | −40 | 3.78×10¹⁸ |
| 900 | 10¹⁷ | −0.425 | −642 | −644 | −687 | −643 | −636 | 4.12×10¹⁵ |
| 900 | 3×10¹⁷ | −0.340 | −547 | −549 | −593 | −548 | −541 | 1.24×10¹⁶ |
| 900 | 10¹⁸ | −0.245 | −443 | −445 | −488 | −444 | −437 | 4.11×10¹⁶ |
| 900 | 3×10¹⁸ | −0.157 | −349 | −351 | −392 | −350 | −343 | 1.23×10¹⁷ |
| 900 | 10¹⁹ | −0.052 | −246 | −247 | −281 | −246 | −239 | 4.08×10¹⁷ |
| 900 | 3×10¹⁹ | +0.068 | −153 | −155 | −165 | −154 | −147 | 1.20×10¹⁸ |
| 900 | 10²⁰ | +0.302 | −68 | −70 | −1 | −69 | −57 | 3.75×10¹⁸ |

With four different tenths of the k-points left out of the fit, the mean S at 300 K and 10¹⁹ electrons per cm³ is −151.6, −151.7, −151.6 and −151.7.

### Limits

The error bar on a Seebeck coefficient from the bands alone is its largest change when a tenth of the k-points is left out of the fit. That covers the sampling alone, and not the functional or the model. Along [0 0 1] the electrons' mass is over 3, so their motion that way would be by hopping, and band transport's values along it aren't to be believed. Spin–orbit coupling is left out of S3, though heavy elements make up much of a band edge in the run that relaxed the cell, so that side's mass is uncertain. No power factor is given for holes. The holes' conductivity mass is over 3 electron masses, so they would go only about an atomic spacing between collisions, and band transport doesn't describe them. No power factor is given for electrons. It would need the static permittivity and the elastic constants of this cell from DFT. The holes are so heavy that they may hop, and the Seebeck coefficient of a band then doesn't apply. The bands are taken as rigid, and as they are at 0 K. Whether the crystal can be doped so far, or survives these temperatures, isn't decided here.
